# Simulated properties of YbTi6CoSbAuF36, polymorph F3 (part 3 of 3)

The nominal charges in YbTi6CoSbAuF36 are Yb +3, Ti +4, Co +3, Sb +3, Au +3 and F -1. A structure search gave the polymorphs and their orderings their names. “The learned potential” is the interatomic potential of that search. PET-MAD and PET-OMat are open learned potentials, and are named wherever they're used. These logs supplement a report on the compound, whose other calculations supply the inputs that aren't derived here.

F3-1, one ordering of polymorph F3, as partly relaxed in r²SCAN+rVV10 with no U, in fractional coordinates:
P1; a 5.195, b 10.515, c 12.563, α 112.5, β 98.5, γ 95.5
Yb 0.936 0.386 0.488
Ti 0.068 0.615 0.078
Ti 0.469 0.329 0.949
Ti 0.438 0.904 0.625
Ti 0.324 0.415 0.251
Ti 0.652 0.607 0.690
Ti 0.275 0.116 0.458
Co 0.030 0.981 0.856
Sb 0.596 0.970 0.076
Au 0.760 0.792 0.362
F 0.428 0.065 0.589
F 0.078 0.494 0.175
F 0.113 0.458 0.366
F 0.153 0.245 0.170
F 0.197 0.456 0.975
F 0.363 0.958 0.361
F 0.375 0.946 0.925
F 0.814 0.986 0.215
F 0.601 0.778 0.006
F 0.289 0.952 0.135
F 0.886 0.996 0.998
F 0.614 0.164 0.131
F 0.538 0.603 0.331
F 0.358 0.487 0.573
F 0.145 0.253 0.576
F 0.411 0.294 0.799
F 0.907 0.727 0.196
F 0.717 0.856 0.545
F 0.896 0.769 0.781
F 0.123 0.205 0.369
F 0.057 0.691 0.976
F 0.214 0.182 0.934
F 0.184 0.960 0.715
F 0.509 0.401 0.128
F 0.848 0.464 0.675
F 0.703 0.001 0.763
F 0.585 0.369 0.345
F 0.439 0.747 0.668
F 0.945 0.003 0.437
F 0.390 0.695 0.162
F 0.607 0.223 0.479
F 0.213 0.795 0.491
F 0.714 0.502 0.996
F 0.510 0.583 0.799
F 0.816 0.594 0.554
F 0.738 0.242 0.957
Yb has 8 F at 2.21–2.33 Å; Ti has 6 F at 1.74–2.07 Å; Co has 6 F at 1.99–2.07 Å; Sb has 6 F at 1.87–1.97 Å; Au has 4 F at 2.07–2.20 Å.
By those neighbours, no two Yb share an anion; the Ti polyhedra share corners with one another and form isolated groups and chains; no two Co share an anion; no two Sb share an anion; no two Au share an anion. All the bonds between cations and anions together form a three-dimensional network.

A calculation below may use another cell or other axes, or relax the structure again.

## Dopants and hydrogen in polymorph F3 of YbTi₆CoSbAuF₃₆

### The set-up

A dopant is useful if it takes a site as an ion of another charge, and leaves its spare electron or hole in a band. For each of the crystal's ions, the ion of one charge more or less that is nearest to it in tabulated radius, from a list of common dopants, was tried where one was near enough. Hydrogen, which gets into most crystals, was put between the sites.

The supercell of 92 atoms, the settings of VASP's r²SCAN+rVV10+U, the formation energy and the crystal's chemical potentials are those of the native point defects. There the perfect cell's energy was −899.5265 eV, and the band edges gave E_v = −1.231 eV and a gap of 1.50 eV.

### The dopants' chemical potentials

Each dopant is as rich as it can be without forming its pure element, or one of a few of its binaries with the crystal's elements. Unlike the crystal's own competing phases, these keep their calculated energies. Its other compounds weren't calculated, and any that form first would raise its formation energy, so these values favour dissolving it. The transition levels don't depend on that. A substitute was tried ionised and neutral, and with one more carrier if the neutral one kept its first, since two carriers together can be cheaper than one.

VASP's last line for each pure dopant is this, with the cell that it's for.

```
Ga4     1 F= -.44131874E+02 E0= -.44129737E+02  d E =-.427402E-02
Zn2     1 F= -.17124987E+02 E0= -.17124525E+02  d E =-.922904E-03
Nb1     1 F= -.24539908E+02 E0= -.24535747E+02  d E =-.832239E-02
Zr2     1 F= -.45071006E+02 E0= -.45065775E+02  d E =-.104626E-01
O2      1 F= -.11352063E+02 E0= -.11352063E+02  d E =-.307837E-23  mag=     2.0000
Ge2     1 F= -.27570389E+02 E0= -.27570388E+02  d E =-.188582E-05
H2      1 F= -.68199768E+01 E0= -.68199768E+01  d E =-.303716E-40
```

So for each atom they have −11.0324 eV for Ga, −8.5623 eV for Zn, −24.5357 eV for Nb, −22.5329 eV for Zr, −5.6760 eV for O, −13.7852 eV for Ge and −3.4100 eV for H.

For the binaries it printed these.

```
F6Ga2       1 F= -.62293002E+02 E0= -.62293002E+02  d E =-.572706E-27
Zn2F4       1 F= -.44007214E+02 E0= -.44007214E+02  d E =-.699094E-46
Nb4F20      1 F= -.23115054E+03 E0= -.23115054E+03  d E =-.956431E-17
Zr4F16      1 F= -.21690929E+03 E0= -.21690929E+03  d E =-.135928E-27
Yb6O9       1 F= -.31352796E+03 E0= -.31352796E+03  d E =-.245461E-12  mag=     6.0000
Yb1O1       1 F= -.46435500E+02 E0= -.46435210E+02  d E =-.580570E-03
Ti2O4       1 F= -.68487435E+02 E0= -.68487435E+02  d E =-.803942E-52
Ti6O10      1 F= -.18584484E+03 E0= -.18582203E+03  d E =-.456077E-01  mag=     3.4111
Ti4O6       1 F= -.11733633E+03 E0= -.11733001E+03  d E =-.126399E-01
Co4O6       1 F= -.91709327E+02 E0= -.91709327E+02  d E =-.550997E-36
Co6O8       1 F= -.13282793E+03 E0= -.13282792E+03  d E =-.186720E-04  mag=    21.9999
Co1O2       1 F= -.23998698E+02 E0= -.23998454E+02  d E =-.487730E-03  mag=     4.9999
Sb8O12      1 F= -.30294354E+03 E0= -.30294354E+03  d E =-.785006E-23
Sb4O8       1 F= -.16741259E+03 E0= -.16741259E+03  d E =-.608256E-11
Sb4O10      1 F= -.18090775E+03 E0= -.18090775E+03  d E =-.134227E-32
Au4O6       1 F= -.23770055E+03 E0= -.23770055E+03  d E =-.601584E-35
Ge1F4       1 F= -.37450761E+02 E0= -.37450761E+02  d E =-.332288E-23
Ge4F8       1 F= -.10403538E+03 E0= -.10403538E+03  d E =-.906922E-25
Yb1H3       1 F= -.45974807E+02 E0= -.45974720E+02  d E =-.173460E-03
Yb1H2       1 F= -.42934123E+02 E0= -.42931764E+02  d E =-.471872E-02  mag=     0.0990
Ti1H2       1 F= -.21200422E+02 E0= -.21198103E+02  d E =-.463830E-02
Ti2H2       1 F= -.33947410E+02 E0= -.33943378E+02  d E =-.806403E-02
F2H2        1 F= -.19069991E+02 E0= -.19069991E+02  d E =-.144227E-22
```

A binary D_m X_n with a formation energy ΔH from the pure elements allows at most Δμ(D) = (ΔH − n Δμ(X))/m.

| Binary | ΔH (eV for its formula) | Most Δμ of the dopant, fixed by the rival phases (eV) |
|---|---|---|
| GaF₃ | −11.54 | −7.17 |
| ZnF₂ | −7.73 | −4.81 |
| NbF₅ | −18.97 | −11.67 |
| ZrF₄ | −20.27 | −14.43 |
| Yb₂O₃ | −19.48 | 2.46 |
| YbO | −6.76 | 6.68 |
| TiO₂ | −10.20 | 0.83 |
| Ti₃O₅ | −26.44 | 1.82 |
| Ti₂O₃ | −16.25 | 2.49 |
| Co₂O₃ | −8.65 | 1.39 |
| Co₃O₄ | −13.44 | 1.44 |
| CoO₂ | −2.56 | 1.92 |
| Sb₂O₃ | −7.62 | 2.26 |
| SbO₂ | −4.96 | 1.12 |
| Sb₂O₅ | −10.99 | 0.68 |
| Au₂O₃ | −1.06 | −0.37 |
| GeF₄ | −12.24 | −6.40 |
| GeF₂ | −6.51 | −3.59 |
| YbH₃ | −1.75 | 3.90 |
| YbH₂ | −2.11 | 5.66 |
| TiH₂ | −1.68 | 5.09 |
| TiH | −0.87 | 10.99 |
| HF | −3.27 | −1.81 |

The lowest limit counts, and the pure element's is 0.

| Dopant | Δμ, fixed by the rival phases (eV) |
|---|---|
| Ga | −7.17, by GaF₃ |
| Zn | −4.81, by ZnF₂ |
| Nb | −11.67, by NbF₅ |
| Zr | −14.43, by ZrF₄ |
| O | −0.37, by Au₂O₃ |
| Ge | −6.40, by GeF₄ |
| H | −1.81, by HF |

### Choosing each dopant's site

Each was first relaxed on every distinct site, neutral, in the potential PET-OMat, which returned these energies in eV. A star marks a relaxation that hadn't ended. An element's distinct sites are numbered, and so are the voids between the atoms, the widest first.

| Dopant | Sites |
|---|---|
| Ga-on-Ti substitute | Ti1 −522.818; Ti2 −522.581; Ti3 −523.688; Ti4 −523.038; Ti5 −523.106; Ti6 −523.532 |
| Zn-on-Sb substitute | Sb1 −522.883 |
| Nb-on-Ti substitute | Ti1 −535.375; Ti2 −535.229; Ti3 −534.824; Ti4 −535.204; Ti5 −534.835; Ti6 −534.814 |
| Zr-on-Sb substitute | Sb1 −542.911 |
| O-on-F substitute | F1 −534.763; F2 −534.017; F3 −533.867; F4 −533.641; F5 −534.031; F6 −534.515; F7 −534.223; F8 −533.293; F9 −533.287; F10 −533.267; F11 −534.323; F12 −533.299; F13 −534.581; F14 −533.876; F15 −533.672; F16 −533.360; F17 −534.637; F18 −534.998; F19 −534.122; F20 −534.163; F21 −533.409; F22 −534.080; F23 −534.365; F24 −534.035; F25 −533.975; F26 −534.172; F27 −533.850; F28 −534.694; F29 −534.911; F30 −534.657; F31 −534.239; F32 −534.166; F33 −533.976; F34 −533.587; F35 −533.476; F36 −533.494* |
| Ge-on-Co substitute | Co1 −532.618 |
| H interstitial | void 1 −534.931; void 2 −534.929; void 3 −534.932; void 4 −534.931; void 5 −534.666*; void 6 −534.862*; void 7 −534.930; void 8 −537.980 |

Together these 59 relaxations took 2 min of wall time on 60 CPU cores.

### The dopants, one by one

Each cell's orbitals, correction and error bar are found as for the native defects.

#### The Ga-on-Ti substitute, on site Ti3

##### Charge +1, started with one Sb oxidised by two

VASP printed this energy after each step of the relaxation, in eV, and then these last iterations.

```
   1 F= -.88929734E+03 E0= -.88929381E+03  d E =-.706920E-02  mag=     8.0000
   1 F= -.89030218E+03 E0= -.89030200E+03  d E =-.890302E+03  mag=     8.0000
   2 F= -.89111519E+03 E0= -.89111519E+03  d E =-.891115E+03  mag=     8.0000
   3 F= -.89109742E+03 E0= -.89109742E+03  d E =-.891097E+03  mag=     8.0000
   4 F= -.89138891E+03 E0= -.89138891E+03  d E =-.891389E+03  mag=     8.0000
   5 F= -.89130746E+03 E0= -.89130746E+03  d E =-.891307E+03  mag=     8.0000
   6 F= -.89143458E+03 E0= -.89143458E+03  d E =-.891435E+03  mag=     8.0000
   7 F= -.89139559E+03 E0= -.89139559E+03  d E =-.891396E+03  mag=     8.0000
   8 F= -.89146296E+03 E0= -.89146296E+03  d E =-.891463E+03  mag=     8.0000
   9 F= -.89145510E+03 E0= -.89145510E+03  d E =-.891455E+03  mag=     8.0000
  10 F= -.89147101E+03 E0= -.89147101E+03  d E =-.891471E+03  mag=     8.0000
  11 F= -.89144268E+03 E0= -.89144268E+03  d E =-.891443E+03  mag=     8.0000
  12 F= -.89147486E+03 E0= -.89147486E+03  d E =-.891475E+03  mag=     8.0000
  13 F= -.89146756E+03 E0= -.89146756E+03  d E =-.891468E+03  mag=     8.0000
  14 F= -.89146524E+03 E0= -.89146524E+03  d E =-.891465E+03  mag=     8.0000
  15 F= -.89141931E+03 E0= -.89141931E+03  d E =-.891419E+03  mag=     8.0000
  16 F= -.89146286E+03 E0= -.89146286E+03  d E =-.891463E+03  mag=     8.0000
  17 F= -.89142744E+03 E0= -.89142744E+03  d E =-.891427E+03  mag=     8.0000
   1 F= -.89146504E+03 E0= -.89146504E+03  d E =-.571999E-30  mag=     8.0000

       N       E                     dE             d eps       ncg     rms          rms(c)
DAV:   1    -0.891464980631E+03   -0.89146E+03   -0.47530E-03  1016   0.189E-01    0.278E-01
DAV:   2    -0.891465017121E+03   -0.36490E-04   -0.40090E-04   824   0.103E-01    0.268E-01
DAV:   3    -0.891465035019E+03   -0.17898E-04   -0.16970E-04   800   0.674E-02
   1 F= -.89146504E+03 E0= -.89146504E+03  d E =-.571999E-30  mag=     8.0000

  free  energy   TOTEN  =      -891.46503502 eV
  energy  without entropy=     -891.46503502  energy(sigma->0) =     -891.46503502
```

It has 2 holes more than the nominal charges would give. It started from the atoms of charge 0, with that cation's neighbours drawn in. In 19 steps F fell by 2.17 eV, E0 ended at −891.4650 eV, and the largest force ended at 0.305 eV/Å. The cell's moment is 8.00 μB, against 6.00 without the defect. The relaxation and the second sampling of k took 124 min of wall time on 16 CPU cores.

Its atoms are F 1 to 72, Ti 73 to 83, Co 84 to 85, Ga 86, Sb 87 to 88, Yb 89 to 90 and Au 91 to 92. These are the relaxed atoms nearest to the defect, and any others that moved far, with the moments that VASP found in their spheres.

| Atom | From the defect (Å) | Offset x, y, z (Å) | Moved (Å) | Moment (μB) |
|---|---|---|---|---|
| Ga86 (the defect's) | 0.00 | 0.00 0.00 0.00 | 0.09 | 0.01 |
| F32 | 1.80 | −0.67 −0.42 −1.62 | 0.22 | 0.00 |
| F23 | 1.84 | −1.55 0.15 0.98 | 0.10 | 0.02 |
| F26 | 1.85 | 1.08 0.39 1.45 | 0.14 | 0.02 |
| F28 | 1.94 | 0.22 −1.88 0.44 | 0.15 | 0.00 |
| F1 | 1.98 | −0.08 1.93 −0.43 | 0.12 | 0.00 |
| F18 | 2.05 | 1.78 −0.03 −1.02 | 0.21 | 0.00 |
| F54 | 3.60 | −3.45 0.00 −1.04 | 0.19 | 0.00 |
| Ti77 | 3.64 | −0.61 3.09 −1.82 | 0.13 | 0.00 |
| Co85 | 3.64 | 2.49 −0.32 2.63 | 0.10 | 2.87 |
| Co84 | 3.66 | −2.55 −0.35 2.60 | 0.16 | 2.87 |
| F6 | 3.68 | 0.18 2.07 −3.04 | 0.10 | 0.00 |
| F19 | 3.70 | 2.39 −2.20 1.77 | 0.16 | 0.01 |
| Au91 | 3.72 | 2.36 0.16 −2.87 | 0.13 | 0.00 |
| Au92 | 4.01 | −2.78 0.16 −2.89 | 0.15 | 0.00 |

VASP's levels round the last filled one were these, in eV.

```
 spin component 1
 k-point     1 :       0.2300   -0.2300   -0.2080
  band No.  band energies     occupation
    361      -2.4473      1.00000
    362      -2.4382      1.00000
    363      -2.4071      1.00000
    364      -2.3315      1.00000
    365      -2.1625      1.00000
    366      -1.9713      1.00000
    367      -0.2686      0.00000
    368      -0.1719      0.00000
    369       1.3609      0.00000
    370       1.5283      0.00000
    371       1.7420      0.00000
    372       1.8074      0.00000
 spin component 2
 k-point     1 :       0.2300   -0.2300   -0.2080
  band No.  band energies     occupation
    353      -2.4426      1.00000
    354      -1.9804      1.00000
    355      -1.4268      1.00000
    356      -1.3389      1.00000
    357      -1.2634      1.00000
    358      -1.2203      1.00000
    359      -0.2705      0.00000
    360      -0.1733      0.00000
    361       1.3576      0.00000
    362       1.5189      0.00000
    363       1.5697      0.00000
    364       1.6122      0.00000
```

The mean potential at the atoms differs from the perfect cell's so that +0.095 eV is added to each, and the perfect cell's highest filled level, −1.241 eV, is taken away. The shares are from VASP's projections on the atoms.

| Spin | Band | Level (eV) | Filling | Atoms spanned | Largest shares |
|---|---|---|---|---|---|
| up | 366 | −0.63 | 1.00 | 3.2 | Au92 41%, F32 38%, F18 4% |
| up | 367 | 1.07 | 0.00 | 2.9 | Au92 56%, F54 9%, F65 9% |
| up | 368 | 1.16 | 0.00 | 2.9 | Au91 56%, F18 11%, F13 9% |
| down | 358 | 0.12 | 1.00 | 1.3 | Co84 86%, F23 5%, F47 3% |
| down | 359 | 1.07 | 0.00 | 2.9 | Au92 56%, F54 9%, F65 9% |
| down | 360 | 1.16 | 0.00 | 2.9 | Au91 56%, F18 11%, F13 9% |

VASP's potentials at the atoms were these, in eV.

```
       1 -83.7845       2 -83.6883       3 -83.7282       4 -83.6933       5 -83.8864
       6 -83.3300       7 -83.5101       8 -82.5866       9 -82.5031      10 -82.3654
      11 -83.4289      12 -82.6063      13 -84.1711      14 -83.4464      15 -83.0764
      16 -83.1952      17 -84.2824      18 -84.2520      19 -83.5362      20 -83.5814
      21 -83.3771      22 -83.5246      23 -82.6949      24 -83.8369      25 -83.3775
      26 -82.8704      27 -83.7232      28 -83.6358      29 -84.5254      30 -83.3805
      31 -84.0321      32 -82.0007      33 -83.7568      34 -83.1286      35 -82.9953
      36 -83.2422      37 -84.4142      38 -83.6489      39 -83.7840      40 -83.7240
      41 -83.8672      42 -83.5408      43 -83.4692      44 -82.4828      45 -82.5048
      46 -82.3469      47 -83.3923      48 -82.6056      49 -84.1974      50 -83.5544
      51 -83.3117      52 -83.2652      53 -84.3156      54 -84.6458      55 -83.6394
      56 -84.0364      57 -83.3721      58 -83.5783      59 -84.2839      60 -83.9011
      61 -83.7063      62 -83.8061      63 -83.6773      64 -84.3371      65 -84.3933
      66 -83.3443      67 -84.2255      68 -83.6461      69 -83.7773      70 -83.3255
      71 -83.0977      72 -83.2634      73 -63.3597      74 -63.0528      75 -63.6056
      76 -63.1742      77 -63.5303      78 -63.3492      79 -63.1144      80 -63.8867
      81 -63.6250      82 -63.3612      83 -63.7956      84 -92.6914      85 -92.8403
      86 -73.6900      87 -98.2548      88 -98.2388      89 -45.0661      90 -45.0337
      91 -80.2555      92 -80.2405
```

Au91, 3.7 Å away, lies 1.8 V from the far atoms' median, and its moment has gone from −0.70 to 0.00 μB, so it holds a carrier. So the alignment leaves out F17.

The point-charge model gives +0.245 eV for the images. Beyond 5.19 Å the 49 remaining far atoms' potentials differ from the model's by +0.169 V, with a scatter of 0.216 V. So E_corr = 0.245 − (+1)(0.169) = +0.076 eV.

E_defect − E_perfect = −891.4650 − (−899.5265) = 8.061 eV.

With the second sampling of k the same atoms gave this.

```
   1 F= -.89145783E+03 E0= -.89145783E+03  d E =-.506292E-16  mag=     8.0000
```

There the difference is −891.4578 − (−899.4928) = 8.035 eV. The error bar is √(0.026² + 0.216² + 0.016²), which is rounded to 0.22 eV.

Against the pure elements, with E_F = 0, E_f = 8.061 + (0.076) + (−12.696) − (−11.032) + (+1)(−1.231) = 5.24 ± 0.22 eV. It becomes 5.24 + (−11.86) − (−7.17) = 0.55 eV when fixed by the rival phases.

##### Charge 0

VASP printed this energy after each step of the relaxation, in eV, and then these last iterations.

```
   1 F= -.89129270E+03 E0= -.89129168E+03  d E =-.205013E-02  mag=     7.0000
   1 F= -.89159332E+03 E0= -.89159224E+03  d E =-.891593E+03  mag=     7.0000
   2 F= -.89160405E+03 E0= -.89160232E+03  d E =-.891604E+03  mag=     7.0000
   3 F= -.89077629E+03 E0= -.89077473E+03  d E =-.890776E+03  mag=     7.0000
   4 F= -.89156605E+03 E0= -.89156425E+03  d E =-.891566E+03  mag=     7.0000
   5 F= -.89177264E+03 E0= -.89177135E+03  d E =-.891773E+03  mag=     7.0000
   6 F= -.89193514E+03 E0= -.89193514E+03  d E =-.891935E+03  mag=     7.0000
   7 F= -.89199472E+03 E0= -.89199472E+03  d E =-.891995E+03  mag=     7.0000
   8 F= -.89205605E+03 E0= -.89205605E+03  d E =-.892056E+03  mag=     7.0000
   9 F= -.89210956E+03 E0= -.89210956E+03  d E =-.892110E+03  mag=     7.0000
  10 F= -.89210795E+03 E0= -.89210795E+03  d E =-.892108E+03  mag=     7.0000
  11 F= -.89211508E+03 E0= -.89211508E+03  d E =-.892115E+03  mag=     7.0000
  12 F= -.89207163E+03 E0= -.89207163E+03  d E =-.892072E+03  mag=     7.0000
  13 F= -.89214223E+03 E0= -.89214223E+03  d E =-.892142E+03  mag=     7.0000
  14 F= -.89207710E+03 E0= -.89207710E+03  d E =-.892077E+03  mag=     7.0000
  15 F= -.89215671E+03 E0= -.89215671E+03  d E =-.892157E+03  mag=     7.0000
  16 F= -.89215756E+03 E0= -.89215756E+03  d E =-.892158E+03  mag=     7.0000
  17 F= -.89216023E+03 E0= -.89216023E+03  d E =-.892160E+03  mag=     7.0000
  18 F= -.89215962E+03 E0= -.89215962E+03  d E =-.892160E+03  mag=     7.0000
  19 F= -.89216185E+03 E0= -.89216185E+03  d E =-.892162E+03  mag=     7.0000
  20 F= -.89213540E+03 E0= -.89213540E+03  d E =-.892135E+03  mag=     7.0000
  21 F= -.89216841E+03 E0= -.89216841E+03  d E =-.892168E+03  mag=     7.0000
  22 F= -.89211131E+03 E0= -.89211131E+03  d E =-.892111E+03  mag=     7.0000
  23 F= -.89217740E+03 E0= -.89217740E+03  d E =-.892177E+03  mag=     7.0000
  24 F= -.89217066E+03 E0= -.89217066E+03  d E =-.892171E+03  mag=     7.0000
  25 F= -.89213603E+03 E0= -.89213603E+03  d E =-.892136E+03  mag=     7.0000
  26 F= -.89216540E+03 E0= -.89216540E+03  d E =-.892165E+03  mag=     7.0000
  27 F= -.89216877E+03 E0= -.89216877E+03  d E =-.892169E+03  mag=     7.0000
  28 F= -.89216871E+03 E0= -.89216871E+03  d E =-.892169E+03  mag=     7.0000
  29 F= -.89215449E+03 E0= -.89215449E+03  d E =-.892154E+03  mag=     7.0000
  30 F= -.89216929E+03 E0= -.89216929E+03  d E =-.892169E+03  mag=     7.0000
   1 F= -.89217025E+03 E0= -.89217025E+03  d E =-.470318E-62  mag=     7.0000

       N       E                     dE             d eps       ncg     rms          rms(c)
DAV:   1    -0.892170242533E+03   -0.89217E+03   -0.22349E-04   816   0.625E-02    0.122E-01
DAV:   2    -0.892170244169E+03   -0.16365E-05   -0.19839E-05   784   0.270E-02    0.107E-01
DAV:   3    -0.892170245261E+03   -0.10921E-05   -0.13208E-05   784   0.132E-02
   1 F= -.89217025E+03 E0= -.89217025E+03  d E =-.470318E-62  mag=     7.0000

  free  energy   TOTEN  =      -892.17024526 eV
  energy  without entropy=     -892.17024526  energy(sigma->0) =     -892.17024526
```

It has 1 hole more than the nominal charges would give. It started from PET-OMat's structure, with the bonds round one or two ions bent to hold the extra charge, slightly shaken. In 32 steps F fell by 0.88 eV, E0 ended at −892.1703 eV, and the largest force ended at 0.418 eV/Å. The cell's moment is 7.00 μB, against 6.00 without the defect. The relaxation and the second sampling of k took 223 min of wall time on 16 CPU cores.

Its atoms are F 1 to 72, Ti 73 to 83, Co 84 to 85, Ga 86, Sb 87 to 88, Yb 89 to 90 and Au 91 to 92. These are the relaxed atoms nearest to the defect, and any others that moved far, with the moments that VASP found in their spheres.

| Atom | From the defect (Å) | Offset x, y, z (Å) | Moved (Å) | Moment (μB) |
|---|---|---|---|---|
| Ga86 (the defect's) | 0.00 | 0.00 0.00 0.00 | 0.03 | 0.01 |
| F32 | 1.80 | −0.71 −0.45 −1.60 | 0.17 | 0.00 |
| F23 | 1.84 | −1.53 0.15 1.02 | 0.04 | 0.02 |
| F26 | 1.86 | 1.10 0.37 1.45 | 0.13 | 0.02 |
| F1 | 1.95 | −0.05 1.90 −0.43 | 0.13 | 0.00 |
| F28 | 1.95 | 0.24 −1.88 0.45 | 0.11 | 0.00 |
| F18 | 2.06 | 1.77 −0.08 −1.05 | 0.19 | 0.00 |
| F54 | 3.60 | −3.49 −0.09 −0.89 | 0.11 | −0.07 |
| Ti77 | 3.61 | −0.65 3.03 −1.85 | 0.08 | −0.01 |
| Co85 | 3.65 | 2.53 −0.37 2.60 | 0.11 | 2.87 |
| F65 | 3.65 | −2.18 1.96 −2.18 | 0.05 | −0.06 |
| Co84 | 3.67 | −2.56 −0.39 2.60 | 0.13 | 2.87 |
| F6 | 3.68 | 0.22 2.05 −3.05 | 0.09 | 0.00 |
| F7 | 3.71 | −0.89 −1.17 3.40 | 0.09 | 0.01 |
| Au91 | 3.75 | 2.39 0.10 −2.88 | 0.13 | 0.00 |

VASP's levels round the last filled one were these, in eV.

```
 spin component 1
 k-point     1 :       0.2300   -0.2300   -0.2080
  band No.  band energies     occupation
    361      -2.3418      1.00000
    362      -2.2055      1.00000
    363      -2.1889      1.00000
    364      -1.9993      1.00000
    365      -1.9178      1.00000
    366      -1.1753      1.00000
    367      -0.2287      0.00000
    368       0.4097      0.00000
    369       1.4197      0.00000
    370       1.6797      0.00000
    371       1.8203      0.00000
    372       1.8901      0.00000
 spin component 2
 k-point     1 :       0.2300   -0.2300   -0.2080
  band No.  band energies     occupation
    354      -1.4807      1.00000
    355      -1.4072      1.00000
    356      -1.3711      1.00000
    357      -1.3099      1.00000
    358      -1.2544      1.00000
    359      -1.1280      1.00000
    360      -0.2297      0.00000
    361       1.4149      0.00000
    362       1.5771      0.00000
    363       1.5897      0.00000
    364       1.6757      0.00000
    365       1.8147      0.00000
```

The mean potential at the atoms differs from the perfect cell's so that +0.034 eV is added to each, and the perfect cell's highest filled level, −1.241 eV, is taken away. The shares are from VASP's projections on the atoms.

| Spin | Band | Level (eV) | Filling | Atoms spanned | Largest shares |
|---|---|---|---|---|---|
| up | 366 | 0.10 | 1.00 | 1.8 | Au92 72%, F32 15% |
| up | 367 | 1.05 | 0.00 | 2.9 | Au91 56%, F18 11%, F13 9% |
| down | 359 | 0.15 | 1.00 | 2.8 | Au92 58%, F49 8%, F65 8% |
| down | 360 | 1.05 | 0.00 | 2.9 | Au91 56%, F18 11%, F13 9% |

E_defect − E_perfect = −892.1703 − (−899.5265) = 7.356 eV.

With the second sampling of k the same atoms gave this.

```
   1 F= -.89211082E+03 E0= -.89211082E+03  d E =-.191638E-17  mag=     7.0000
```

There the difference is −892.1108 − (−899.4928) = 7.382 eV. The error bar is √(0.026² + 0.013²), which is rounded to 0.03 eV.

Against the pure elements, with E_F = 0, E_f = 7.356 + (−12.696) − (−11.032) = 5.69 ± 0.03 eV. It becomes 5.69 + (−11.86) − (−7.17) = 1.00 eV when fixed by the rival phases.

##### Charge −1

VASP printed this energy after each step of the relaxation, in eV, and then these last iterations.

```
   1 F= -.89237587E+03 E0= -.89237587E+03  d E =-.931146E-14  mag=     6.0000
   1 F= -.89249544E+03 E0= -.89249544E+03  d E =-.892495E+03  mag=     6.0000
   2 F= -.89281579E+03 E0= -.89281579E+03  d E =-.892816E+03  mag=     6.0000
   3 F= -.89282592E+03 E0= -.89282592E+03  d E =-.892826E+03  mag=     6.0000
   4 F= -.89284904E+03 E0= -.89284904E+03  d E =-.892849E+03  mag=     6.0000
   5 F= -.89280243E+03 E0= -.89280243E+03  d E =-.892802E+03  mag=     6.0000
   6 F= -.89285444E+03 E0= -.89285444E+03  d E =-.892854E+03  mag=     6.0000
   7 F= -.89284910E+03 E0= -.89284910E+03  d E =-.892849E+03  mag=     6.0000
   8 F= -.89282448E+03 E0= -.89282448E+03  d E =-.892824E+03  mag=     6.0000
   9 F= -.89285276E+03 E0= -.89285276E+03  d E =-.892853E+03  mag=     6.0000
  10 F= -.89281821E+03 E0= -.89281821E+03  d E =-.892818E+03  mag=     6.0000
  11 F= -.89285593E+03 E0= -.89285593E+03  d E =-.892856E+03  mag=     6.0000
  12 F= -.89283983E+03 E0= -.89283983E+03  d E =-.892840E+03  mag=     6.0000
  13 F= -.89284602E+03 E0= -.89284602E+03  d E =-.892846E+03  mag=     6.0000
   1 F= -.89284711E+03 E0= -.89284711E+03  d E =-.132361E-25  mag=     6.0000

       N       E                     dE             d eps       ncg     rms          rms(c)
DAV:   1    -0.892847096001E+03   -0.89285E+03   -0.46633E-04   840   0.701E-02    0.668E-02
DAV:   2    -0.892847101683E+03   -0.56825E-05   -0.55915E-05   808   0.367E-02    0.100E-01
DAV:   3    -0.892847105174E+03   -0.34907E-05   -0.23375E-05   784   0.224E-02
   1 F= -.89284711E+03 E0= -.89284711E+03  d E =-.132361E-25  mag=     6.0000

  free  energy   TOTEN  =      -892.84710517 eV
  energy  without entropy=     -892.84710517  energy(sigma->0) =     -892.84710517
```

At this charge every ion could keep its nominal one. It started from the perfect crystal's positions, slightly shaken. In 15 steps F fell by 0.47 eV, E0 ended at −892.8471 eV, and the largest force ended at 0.326 eV/Å. The cell's moment is 6.00 μB, against 6.00 without the defect. The relaxation and the second sampling of k took 184 min of wall time on 16 CPU cores.

Its atoms are F 1 to 72, Ti 73 to 83, Co 84 to 85, Ga 86, Sb 87 to 88, Yb 89 to 90 and Au 91 to 92. These are the relaxed atoms nearest to the defect, and any others that moved far, with the moments that VASP found in their spheres.

| Atom | From the defect (Å) | Offset x, y, z (Å) | Moved (Å) | Moment (μB) |
|---|---|---|---|---|
| Ga86 (the defect's) | 0.00 | 0.00 0.00 0.00 | 0.04 | 0.00 |
| F32 | 1.82 | −0.79 −0.40 −1.59 | 0.12 | 0.00 |
| F23 | 1.86 | −1.56 0.14 1.00 | 0.04 | 0.03 |
| F26 | 1.88 | 1.00 0.35 1.56 | 0.02 | 0.02 |
| F18 | 1.91 | 1.68 −0.05 −0.90 | 0.10 | −0.11 |
| F28 | 1.96 | 0.12 −1.90 0.48 | 0.06 | 0.00 |
| F1 | 1.98 | −0.12 1.94 −0.38 | 0.08 | 0.00 |
| Ti77 | 3.60 | −0.70 3.05 −1.79 | 0.10 | −0.01 |
| Co85 | 3.64 | 2.49 −0.34 2.63 | 0.06 | 2.87 |
| F19 | 3.67 | 2.26 −2.25 1.82 | 0.04 | 0.01 |
| Au91 | 3.68 | 2.23 0.15 −2.92 | 0.10 | −0.68 |
| Co84 | 3.68 | −2.59 −0.35 2.59 | 0.12 | 2.87 |
| F54 | 3.69 | −3.57 −0.02 −0.92 | 0.05 | −0.07 |
| F6 | 3.69 | 0.17 2.10 −3.03 | 0.06 | 0.00 |

VASP's levels round the last filled one were these, in eV.

```
 spin component 1
 k-point     1 :       0.2300   -0.2300   -0.2080
  band No.  band energies     occupation
    361      -2.0535      1.00000
    362      -1.9983      1.00000
    363      -1.9925      1.00000
    364      -1.8852      1.00000
    365      -1.5244      1.00000
    366      -1.1947      1.00000
    367       0.2758      0.00000
    368       0.4799      0.00000
    369       1.5609      0.00000
    370       1.7231      0.00000
    371       1.8422      0.00000
    372       1.9056      0.00000
 spin component 2
 k-point     1 :       0.2300   -0.2300   -0.2080
  band No.  band energies     occupation
    355      -1.4063      1.00000
    356      -1.3525      1.00000
    357      -1.3409      1.00000
    358      -1.2706      1.00000
    359      -1.2262      1.00000
    360      -1.0647      1.00000
    361       1.5412      0.00000
    362       1.5954      0.00000
    363       1.6205      0.00000
    364       1.7185      0.00000
    365       1.8377      0.00000
    366       1.9030      0.00000
```

The mean potential at the atoms differs from the perfect cell's so that −0.021 eV is added to each, and the perfect cell's highest filled level, −1.241 eV, is taken away. The shares are from VASP's projections on the atoms.

| Spin | Band | Level (eV) | Filling | Atoms spanned | Largest shares |
|---|---|---|---|---|---|
| up | 366 | 0.03 | 1.00 | 2.1 | Au92 66%, F32 17%, Au91 3% |
| up | 367 | 1.50 | 0.00 | 2 | Au92 69%, F54 6%, F49 5% |
| down | 360 | 0.16 | 1.00 | 2.7 | Au91 58%, F18 12%, F13 8% |
| down | 361 | 2.76 | 0.00 | 3.4 | Ti83 42%, Ti80 29%, Yb90 18% |

VASP's potentials at the atoms were these, in eV.

```
       1 -83.8448       2 -83.5850       3 -83.6390       4 -83.2779       5 -83.6447
       6 -83.3173       7 -83.6840       8 -82.8882       9 -82.7620      10 -82.7011
      11 -83.6647      12 -82.8827      13 -83.5075      14 -83.5568      15 -83.0939
      16 -83.1833      17 -83.6357      18 -83.1125      19 -83.6182      20 -83.5853
      21 -83.2460      22 -83.5445      23 -82.7002      24 -83.7510      25 -83.4045
      26 -82.7022      27 -83.6424      28 -83.6905      29 -83.9842      30 -83.3339
      31 -83.8235      32 -81.8634      33 -83.6782      34 -83.2553      35 -83.0394
      36 -83.1839      37 -84.3895      38 -83.5743      39 -83.7041      40 -83.3177
      41 -83.6141      42 -83.4505      43 -83.6881      44 -82.7770      45 -82.7870
      46 -82.6873      47 -83.6509      48 -82.8595      49 -83.5727      50 -83.6193
      51 -83.2359      52 -83.2402      53 -83.7092      54 -83.8946      55 -83.7732
      56 -84.0284      57 -83.2135      58 -83.5660      59 -83.8863      60 -83.7571
      61 -83.7525      62 -83.5881      63 -83.5148      64 -84.2303      65 -83.8560
      66 -83.2855      67 -83.9113      68 -83.4860      69 -83.7218      70 -83.3878
      71 -83.2137      72 -83.1732      73 -63.1684      74 -63.0479      75 -63.4431
      76 -63.2699      77 -63.4692      78 -63.1289      79 -63.0924      80 -63.6664
      81 -63.4656      82 -63.4482      83 -63.6736      84 -92.7578      85 -92.8401
      86 -73.5480      87 -98.5632      88 -98.5574      89 -45.0461      90 -45.0294
      91 -78.1300      92 -78.2052
```

The point-charge model gives +0.245 eV for the images. Beyond 5.19 Å the 53 far atoms' potentials differ from the model's by −0.018 V, with a scatter of 0.071 V. So E_corr = 0.245 − (−1)(−0.018) = +0.226 eV.

E_defect − E_perfect = −892.8471 − (−899.5265) = 6.679 eV.

With the second sampling of k the same atoms gave this.

```
   1 F= -.89280999E+03 E0= -.89280999E+03  d E =-.802441E-16  mag=     6.0000
```

There the difference is −892.8100 − (−899.4928) = 6.683 eV. The error bar is √(0.003² + 0.071² + 0.015²), which is rounded to 0.08 eV.

Against the pure elements, with E_F = 0, E_f = 6.679 + (0.226) + (−12.696) − (−11.032) + (−1)(−1.231) = 6.47 ± 0.08 eV. It becomes 6.47 + (−11.86) − (−7.17) = 1.78 eV when fixed by the rival phases.

##### Its transition levels

Its lowest states cross where E_F = (5.69 − (5.24))/1 = 0.45 eV, from +1 to 0 and E_F = (6.47 − (5.69))/1 = 0.78 eV, from 0 to −1.

#### The Zn-on-Sb substitute, on site Sb1

##### Charge +1, started with one Sb oxidised by two

VASP printed this energy after each step of the relaxation, in eV, and then these last iterations.

```
   1 F= -.87143278E+03 E0= -.87143227E+03  d E =-.103218E-02  mag=     8.0000
   1 F= -.87241823E+03 E0= -.87241757E+03  d E =-.872418E+03  mag=     8.0000
   2 F= -.87315686E+03 E0= -.87315608E+03  d E =-.873157E+03  mag=     8.0000
   3 F= -.87288415E+03 E0= -.87288349E+03  d E =-.872884E+03  mag=     7.9617
   4 F= -.87346543E+03 E0= -.87346440E+03  d E =-.873465E+03  mag=     7.9349
   5 F= -.87285823E+03 E0= -.87285823E+03  d E =-.872858E+03  mag=     8.0000
   6 F= -.87361856E+03 E0= -.87361856E+03  d E =-.873619E+03  mag=     8.0000
   7 F= -.87357086E+03 E0= -.87357086E+03  d E =-.873571E+03  mag=     8.0000
   8 F= -.87369141E+03 E0= -.87369141E+03  d E =-.873691E+03  mag=     8.0000
   9 F= -.87367578E+03 E0= -.87367578E+03  d E =-.873676E+03  mag=     8.0000
  10 F= -.87373291E+03 E0= -.87373291E+03  d E =-.873733E+03  mag=     8.0000
  11 F= -.87365257E+03 E0= -.87365257E+03  d E =-.873653E+03  mag=     8.0000
  12 F= -.87376020E+03 E0= -.87376020E+03  d E =-.873760E+03  mag=     8.0000
  13 F= -.87371849E+03 E0= -.87371849E+03  d E =-.873718E+03  mag=     8.0000
  14 F= -.87377416E+03 E0= -.87377416E+03  d E =-.873774E+03  mag=     8.0000
  15 F= -.87377233E+03 E0= -.87377233E+03  d E =-.873772E+03  mag=     8.0000
  16 F= -.87373998E+03 E0= -.87373998E+03  d E =-.873740E+03  mag=     8.0000
  17 F= -.87377794E+03 E0= -.87377794E+03  d E =-.873778E+03  mag=     8.0000
  18 F= -.87378218E+03 E0= -.87378218E+03  d E =-.873782E+03  mag=     8.0000
  19 F= -.87379215E+03 E0= -.87379215E+03  d E =-.873792E+03  mag=     8.0000
  20 F= -.87358758E+03 E0= -.87358758E+03  d E =-.873588E+03  mag=     8.0000
  21 F= -.87379401E+03 E0= -.87379401E+03  d E =-.873794E+03  mag=     8.0000
  22 F= -.87372652E+03 E0= -.87372652E+03  d E =-.873727E+03  mag=     8.0000
  23 F= -.87379250E+03 E0= -.87379250E+03  d E =-.873793E+03  mag=     8.0000
  24 F= -.87379572E+03 E0= -.87379572E+03  d E =-.873796E+03  mag=     8.0000
  25 F= -.87376082E+03 E0= -.87376082E+03  d E =-.873761E+03  mag=     8.0000
  26 F= -.87380153E+03 E0= -.87380153E+03  d E =-.873802E+03  mag=     8.0000
  27 F= -.87379233E+03 E0= -.87379233E+03  d E =-.873792E+03  mag=     8.0000
  28 F= -.87380582E+03 E0= -.87380582E+03  d E =-.873806E+03  mag=     8.0000
  29 F= -.87379741E+03 E0= -.87379741E+03  d E =-.873797E+03  mag=     8.0000
  30 F= -.87380643E+03 E0= -.87380643E+03  d E =-.873806E+03  mag=     8.0000
  31 F= -.87376215E+03 E0= -.87376215E+03  d E =-.873762E+03  mag=     8.0000
  32 F= -.87380470E+03 E0= -.87380470E+03  d E =-.873805E+03  mag=     8.0000
  33 F= -.87380116E+03 E0= -.87380116E+03  d E =-.873801E+03  mag=     8.0000
   1 F= -.87380243E+03 E0= -.87380243E+03  d E =-.297323E-43  mag=     8.0000

       N       E                     dE             d eps       ncg     rms          rms(c)
DAV:   1    -0.873802414961E+03   -0.87380E+03   -0.92272E-05   808   0.264E-01    0.883E-02
DAV:   2    -0.873802423596E+03   -0.86350E-05   -0.91832E-05   796   0.378E-02    0.517E-02
DAV:   3    -0.873802427182E+03   -0.35865E-05   -0.40734E-05   772   0.314E-02
   1 F= -.87380243E+03 E0= -.87380243E+03  d E =-.297323E-43  mag=     8.0000

  free  energy   TOTEN  =      -873.80242718 eV
  energy  without entropy=     -873.80242718  energy(sigma->0) =     -873.80242718
```

It has 2 holes more than the nominal charges would give. It started from the atoms of charge 0, with that cation's neighbours drawn in. In 35 steps F fell by 2.37 eV, E0 ended at −873.8024 eV, and the largest force ended at 0.308 eV/Å. The cell's moment is 8.00 μB, against 6.00 without the defect. The relaxation and the second sampling of k took 173 min of wall time on 16 CPU cores.

Its atoms are F 1 to 72, Ti 73 to 84, Co 85 to 86, Zn 87, Sb 88, Yb 89 to 90 and Au 91 to 92. These are the relaxed atoms nearest to the defect, and any others that moved far, with the moments that VASP found in their spheres.

| Atom | From the defect (Å) | Offset x, y, z (Å) | Moved (Å) | Moment (μB) |
|---|---|---|---|---|
| Zn87 (the defect's) | 0.00 | 0.00 0.00 0.00 | 0.68 | −0.19 |
| F12 | 1.78 | −0.62 1.48 0.77 | 1.16 | −0.15 |
| F9 | 1.78 | 0.92 −1.15 −0.99 | 0.15 | −0.16 |
| F8 | 1.88 | 0.65 −0.71 1.62 | 0.99 | −0.24 |
| F7 | 2.18 | −0.70 0.77 −1.92 | 0.33 | 0.24 |
| F10 | 2.19 | −1.80 −1.25 0.04 | 1.40 | 0.00 |
| F11 | 2.81 | 2.12 1.28 −1.34 | 0.28 | 0.35 |
| F30 | 3.11 | −0.21 −3.08 0.42 | 0.52 | 0.00 |
| F6 | 3.46 | −1.43 −0.96 2.99 | 0.28 | 0.00 |
| Ti73 | 3.55 | −1.77 −3.05 −0.44 | 0.31 | 0.00 |
| F21 | 3.61 | −1.62 −2.45 −2.09 | 0.91 | 0.00 |
| F17 | 3.62 | 2.25 −2.61 1.11 | 0.12 | −0.05 |
| F47 | 3.64 | −3.21 1.25 −1.19 | 0.14 | 0.05 |
| Co85 | 3.74 | −2.03 1.62 −2.69 | 0.18 | 3.40 |
| F4 | 4.24 | −2.68 3.14 0.99 | 0.37 | −0.01 |
| F53 | 4.40 | −3.27 −2.55 1.47 | 0.40 | 0.00 |
| F5 | 4.95 | −0.93 −4.67 −1.37 | 0.31 | 0.00 |

VASP's levels round the last filled one were these, in eV.

```
 spin component 1
 k-point     1 :       0.2300   -0.2300   -0.2080
  band No.  band energies     occupation
    363      -2.0645      1.00000
    364      -1.9722      1.00000
    365      -1.8593      1.00000
    366      -1.5587      1.00000
    367      -1.4686      1.00000
    368      -1.3574      1.00000
    369      -0.6277      0.00000
    370      -0.3221      0.00000
    371      -0.1331      0.00000
    372       0.9410      0.00000
    373       1.1604      0.00000
    374       1.1758      0.00000
 spin component 2
 k-point     1 :       0.2300   -0.2300   -0.2080
  band No.  band energies     occupation
    355      -2.1110      1.00000
    356      -1.9490      1.00000
    357      -1.7983      1.00000
    358      -1.6659      1.00000
    359      -1.6202      1.00000
    360      -1.5731      1.00000
    361      -0.1522      0.00000
    362       0.0304      0.00000
    363       0.0458      0.00000
    364       0.1844      0.00000
    365       0.2365      0.00000
    366       0.3174      0.00000
```

The mean potential at the atoms differs from the perfect cell's so that +0.329 eV is added to each, and the perfect cell's highest filled level, −1.241 eV, is taken away. The shares are from VASP's projections on the atoms.

| Spin | Band | Level (eV) | Filling | Atoms spanned | Largest shares |
|---|---|---|---|---|---|
| up | 367 | 0.10 | 1.00 | 2.5 | F9 56%, F12 27%, Zn87 10% |
| up | 368 | 0.21 | 1.00 | 3.5 | F9 45%, F12 26%, Au91 9% |
| up | 369 | 0.94 | 0.00 | 5.9 | Zn87 24%, F8 19%, Au91 18% |
| up | 370 | 1.25 | 0.00 | 2.3 | Au91 65%, F13 7%, F29 6% |
| down | 360 | 0.00 | 1.00 | 6.4 | Au91 21%, Zn87 18%, F12 17% |
| down | 361 | 1.42 | 0.00 | 3.5 | Au92 50%, F53 12%, F49 8% |

VASP's potentials at the atoms were these, in eV.

```
       1 -84.6064       2 -83.2578       3 -83.5654       4 -83.1783       5 -83.2285
       6 -83.8228       7 -83.7797       8 -82.6050       9 -81.4869      10 -82.9610
      11 -83.6381      12 -81.4764      13 -83.5392      14 -83.9028      15 -83.6352
      16 -83.1992      17 -83.4299      18 -84.2637      19 -83.9627      20 -84.2771
      21 -82.9282      22 -83.7259      23 -84.2976      24 -83.6096      25 -83.9203
      26 -84.1292      27 -83.3489      28 -84.5232      29 -84.1224      30 -83.0318
      31 -84.4613      32 -83.9343      33 -83.6840      34 -83.5688      35 -83.2692
      36 -83.0124      37 -84.6153      38 -83.7066      39 -83.7005      40 -83.7035
      41 -83.6685      42 -83.5405      43 -84.2727      44 -83.0266      45 -83.1030
      46 -82.8841      47 -84.1910      48 -83.0635      49 -84.2046      50 -83.8311
      51 -83.4040      52 -83.4009      53 -83.5444      54 -85.0929      55 -84.1708
      56 -84.1085      57 -83.1573      58 -83.6780      59 -84.8572      60 -83.9370
      61 -84.0255      62 -84.2675      63 -83.6665      64 -84.6345      65 -84.6005
      66 -83.0276      67 -84.0651      68 -84.2290      69 -83.7346      70 -83.6055
      71 -83.4462      72 -83.2379      73 -63.1722      74 -63.0616      75 -64.1257
      76 -63.3133      77 -63.6545      78 -64.0144      79 -62.9668      80 -63.2758
      81 -64.4707      82 -63.6224      83 -63.7250      84 -63.8066      85 -96.9308
      86 -96.7036      87 -43.3190      88 -98.8551      89 -45.3484      90 -45.3357
      91 -78.7993      92 -80.2670
```

Co85, 3.7 Å away, lies 3.6 V from the far atoms' median, and its moment has gone from 2.87 to 3.40 μB, so it holds a carrier. So the alignment leaves out F62. Co86, 4.4 Å away, lies 3.4 V from the far atoms' median, and its moment has gone from 2.87 to 3.37 μB, so it holds a carrier. So the alignment leaves out F43, F58 and F59. Au92, 5.9 Å away, lies 1.7 V from the far atoms' median, and its moment has gone from −0.70 to 0.00 μB, so it holds a carrier. So the alignment leaves out F49, F54, F65 and Au92.

The point-charge model gives +0.245 eV for the images. Beyond 5.19 Å the 36 remaining far atoms' potentials differ from the model's by +0.352 V, with a scatter of 0.219 V. So E_corr = 0.245 − (+1)(0.352) = −0.108 eV.

E_defect − E_perfect = −873.8024 − (−899.5265) = 25.724 eV.

With the second sampling of k the same atoms gave this.

```
   1 F= -.87376603E+03 E0= -.87376603E+03  d E =-.673665E-14  mag=     8.0000
```

There the difference is −873.7660 − (−899.4928) = 25.727 eV. The error bar is √(0.003² + 0.219² + 0.010²), which is rounded to 0.22 eV.

Against the pure elements, with E_F = 0, E_f = 25.724 + (−0.108) + (−25.543) − (−8.562) + (+1)(−1.231) = 7.40 ± 0.22 eV. It becomes 7.40 + (−7.20) − (−4.81) = 5.01 eV when fixed by the rival phases.

##### Charge 0

VASP printed this energy after each step of the relaxation, in eV, and then these last iterations.

```
   1 F= -.87340458E+03 E0= -.87340319E+03  d E =-.278063E-02  mag=     6.8919
   1 F= -.87376834E+03 E0= -.87376834E+03  d E =-.873768E+03  mag=     7.0000
   2 F= -.87387850E+03 E0= -.87387850E+03  d E =-.873878E+03  mag=     7.0000
   3 F= -.87399061E+03 E0= -.87399061E+03  d E =-.873991E+03  mag=     7.0000
   4 F= -.87404387E+03 E0= -.87404387E+03  d E =-.874044E+03  mag=     7.0000
   5 F= -.87406775E+03 E0= -.87406775E+03  d E =-.874068E+03  mag=     7.0000
   6 F= -.87408855E+03 E0= -.87408855E+03  d E =-.874089E+03  mag=     7.0000
   7 F= -.87395567E+03 E0= -.87395567E+03  d E =-.873956E+03  mag=     7.0000
   8 F= -.87412365E+03 E0= -.87412365E+03  d E =-.874124E+03  mag=     7.0000
   9 F= -.87414112E+03 E0= -.87414112E+03  d E =-.874141E+03  mag=     7.0000
  10 F= -.87419108E+03 E0= -.87419108E+03  d E =-.874191E+03  mag=     7.0000
  11 F= -.87429263E+03 E0= -.87429263E+03  d E =-.874293E+03  mag=     7.0000
  12 F= -.87446505E+03 E0= -.87446505E+03  d E =-.874465E+03  mag=     7.0000
  13 F= -.87444728E+03 E0= -.87444728E+03  d E =-.874447E+03  mag=     7.0000
  14 F= -.87421109E+03 E0= -.87421109E+03  d E =-.874211E+03  mag=     7.0000
  15 F= -.87465215E+03 E0= -.87465215E+03  d E =-.874652E+03  mag=     7.0000
  16 F= -.87467098E+03 E0= -.87467098E+03  d E =-.874671E+03  mag=     7.0000
  17 F= -.87468418E+03 E0= -.87468418E+03  d E =-.874684E+03  mag=     7.0000
  18 F= -.87468536E+03 E0= -.87468536E+03  d E =-.874685E+03  mag=     7.0000
  19 F= -.87470771E+03 E0= -.87470771E+03  d E =-.874708E+03  mag=     7.0000
  20 F= -.87449740E+03 E0= -.87449740E+03  d E =-.874497E+03  mag=     7.0000
  21 F= -.87472348E+03 E0= -.87472348E+03  d E =-.874723E+03  mag=     7.0000
  22 F= -.87474030E+03 E0= -.87474030E+03  d E =-.874740E+03  mag=     7.0000
  23 F= -.87472670E+03 E0= -.87472670E+03  d E =-.874727E+03  mag=     7.0000
  24 F= -.87472041E+03 E0= -.87472041E+03  d E =-.874720E+03  mag=     7.0000
  25 F= -.87473561E+03 E0= -.87473561E+03  d E =-.874736E+03  mag=     7.0000
  26 F= -.87435519E+03 E0= -.87435519E+03  d E =-.874355E+03  mag=     7.0000
  27 F= -.87474111E+03 E0= -.87474111E+03  d E =-.874741E+03  mag=     7.0000
  28 F= -.87474999E+03 E0= -.87474999E+03  d E =-.874750E+03  mag=     7.0000
  29 F= -.87452067E+03 E0= -.87452067E+03  d E =-.874521E+03  mag=     7.0000
  30 F= -.87474382E+03 E0= -.87474382E+03  d E =-.874744E+03  mag=     7.0000
  31 F= -.87473140E+03 E0= -.87473140E+03  d E =-.874731E+03  mag=     7.0000
  32 F= -.87474028E+03 E0= -.87474028E+03  d E =-.874740E+03  mag=     7.0000
  33 F= -.87466608E+03 E0= -.87466608E+03  d E =-.874666E+03  mag=     7.0000
  34 F= -.87474502E+03 E0= -.87474502E+03  d E =-.874745E+03  mag=     7.0000
  35 F= -.87472817E+03 E0= -.87472817E+03  d E =-.874728E+03  mag=     7.0000
   1 F= -.87473037E+03 E0= -.87473037E+03  d E =-.106348E-46  mag=     7.0000
   1 F= -.87475179E+03 E0= -.87475179E+03  d E =-.638164E-51  mag=     7.0000

       N       E                     dE             d eps       ncg     rms          rms(c)
DAV:   1    -0.874751750840E+03   -0.87475E+03   -0.47637E-03  1048   0.191E-01    0.370E-01
DAV:   2    -0.874751775016E+03   -0.24176E-04   -0.29673E-04   808   0.849E-02    0.358E-01
DAV:   3    -0.874751789504E+03   -0.14488E-04   -0.13691E-04   808   0.581E-02
   1 F= -.87475179E+03 E0= -.87475179E+03  d E =-.638164E-51  mag=     7.0000

  free  energy   TOTEN  =      -874.75178950 eV
  energy  without entropy=     -874.75178950  energy(sigma->0) =     -874.75178950
```

It has 1 hole more than the nominal charges would give. It started from PET-OMat's structure, with the bonds round one or two ions bent to hold the extra charge, slightly shaken. In 38 steps F fell by 1.35 eV, E0 ended at −874.7518 eV, and the largest force ended at 0.232 eV/Å. The cell's moment is 7.00 μB, against 6.00 without the defect. The relaxation and the second sampling of k took 223 min of wall time on 16 CPU cores.

Its atoms are F 1 to 72, Ti 73 to 84, Co 85 to 86, Zn 87, Sb 88, Yb 89 to 90 and Au 91 to 92. These are the relaxed atoms nearest to the defect, and any others that moved far, with the moments that VASP found in their spheres.

| Atom | From the defect (Å) | Offset x, y, z (Å) | Moved (Å) | Moment (μB) |
|---|---|---|---|---|
| Zn87 (the defect's) | 0.00 | 0.00 0.00 0.00 | 0.52 | −0.20 |
| F12 | 1.78 | −0.48 1.57 0.68 | 0.80 | −0.17 |
| F9 | 1.79 | 0.80 −1.26 −0.98 | 0.19 | −0.19 |
| F8 | 1.87 | 0.66 −0.64 1.62 | 0.77 | −0.24 |
| F10 | 2.10 | −1.80 −1.08 0.00 | 1.14 | −0.01 |
| F7 | 2.23 | −0.79 0.76 −1.94 | 0.24 | 0.24 |
| F11 | 2.70 | 1.97 1.23 −1.38 | 0.36 | 0.33 |
| F30 | 3.14 | −0.47 −3.06 0.56 | 0.34 | 0.00 |
| F6 | 3.50 | −1.52 −0.99 3.00 | 0.20 | 0.00 |
| Ti73 | 3.58 | −2.01 −2.94 −0.33 | 0.38 | −0.02 |
| F17 | 3.60 | 2.07 −2.71 1.14 | 0.10 | −0.05 |
| F47 | 3.70 | −3.33 1.12 −1.15 | 0.10 | 0.05 |
| F21 | 3.70 | −1.98 −2.39 −2.01 | 0.76 | 0.00 |
| Co85 | 3.77 | −2.16 1.56 −2.66 | 0.18 | 3.40 |

VASP's levels round the last filled one were these, in eV.

```
 spin component 1
 k-point     1 :       0.2300   -0.2300   -0.2080
  band No.  band energies     occupation
    363      -2.0008      1.00000
    364      -1.8943      1.00000
    365      -1.8532      1.00000
    366      -1.5989      1.00000
    367      -1.5645      1.00000
    368      -1.4116      1.00000
    369      -0.6340      0.00000
    370      -0.2549      0.00000
    371      -0.0439      0.00000
    372       1.1152      0.00000
    373       1.2129      0.00000
    374       1.2361      0.00000
 spin component 2
 k-point     1 :       0.2300   -0.2300   -0.2080
  band No.  band energies     occupation
    356      -1.9408      1.00000
    357      -1.7931      1.00000
    358      -1.7544      1.00000
    359      -1.7269      1.00000
    360      -1.6638      1.00000
    361      -1.5286      1.00000
    362      -0.0399      0.00000
    363       0.0081      0.00000
    364       0.1661      0.00000
    365       0.2185      0.00000
    366       0.3237      0.00000
    367       0.5790      0.00000
```

The mean potential at the atoms differs from the perfect cell's so that +0.271 eV is added to each, and the perfect cell's highest filled level, −1.241 eV, is taken away. The shares are from VASP's projections on the atoms.

| Spin | Band | Level (eV) | Filling | Atoms spanned | Largest shares |
|---|---|---|---|---|---|
| up | 368 | 0.10 | 1.00 | 4.6 | F9 33%, F12 24%, Au91 16% |
| up | 369 | 0.88 | 0.00 | 5.2 | Zn87 27%, F8 22%, F9 19% |
| up | 370 | 1.26 | 0.00 | 2 | Au91 69%, F13 7%, F18 5% |
| down | 361 | −0.02 | 1.00 | 2.9 | Au92 57%, F49 9%, F65 8% |
| down | 362 | 1.47 | 0.00 | 1.3 | Co85 86%, F7 6% |

E_defect − E_perfect = −874.7518 − (−899.5265) = 24.775 eV.

With the second sampling of k the same atoms gave this.

```
   1 F= -.87471531E+03 E0= -.87471531E+03  d E =-.516259E-19  mag=     7.0000
```

There the difference is −874.7153 − (−899.4928) = 24.778 eV. The error bar is √(0.003² + 0.006²), which is rounded to 0.01 eV.

Against the pure elements, with E_F = 0, E_f = 24.775 + (−25.543) − (−8.562) = 7.79 ± 0.01 eV. It becomes 7.79 + (−7.20) − (−4.81) = 5.40 eV when fixed by the rival phases.

##### Charge −1

VASP printed this energy after each step of the relaxation, in eV, and then these last iterations.

```
   1 F= -.87399486E+03 E0= -.87399486E+03  d E =-.340140E-33  mag=     6.0000
   1 F= -.87435112E+03 E0= -.87435112E+03  d E =-.874351E+03  mag=     6.0000
   2 F= -.87447217E+03 E0= -.87447217E+03  d E =-.874472E+03  mag=     6.0000
   3 F= -.87449107E+03 E0= -.87449107E+03  d E =-.874491E+03  mag=     6.0000
   4 F= -.87451502E+03 E0= -.87451502E+03  d E =-.874515E+03  mag=     6.0000
   5 F= -.87415560E+03 E0= -.87415560E+03  d E =-.874156E+03  mag=     6.0000
   6 F= -.87451706E+03 E0= -.87451706E+03  d E =-.874517E+03  mag=     6.0000
   7 F= -.87453650E+03 E0= -.87453650E+03  d E =-.874536E+03  mag=     6.0000
   8 F= -.87451292E+03 E0= -.87451292E+03  d E =-.874513E+03  mag=     6.0000
   9 F= -.87454397E+03 E0= -.87454397E+03  d E =-.874544E+03  mag=     6.0000
  10 F= -.87454671E+03 E0= -.87454671E+03  d E =-.874547E+03  mag=     6.0000
  11 F= -.87454475E+03 E0= -.87454475E+03  d E =-.874545E+03  mag=     6.0000
  12 F= -.87455852E+03 E0= -.87455852E+03  d E =-.874559E+03  mag=     6.0000
  13 F= -.87447297E+03 E0= -.87447297E+03  d E =-.874473E+03  mag=     6.0000
  14 F= -.87457161E+03 E0= -.87457161E+03  d E =-.874572E+03  mag=     6.0000
  15 F= -.87460533E+03 E0= -.87460533E+03  d E =-.874605E+03  mag=     6.0000
  16 F= -.87466307E+03 E0= -.87466307E+03  d E =-.874663E+03  mag=     6.0000
  17 F= -.87469797E+03 E0= -.87469797E+03  d E =-.874698E+03  mag=     6.0000
  18 F= -.87462710E+03 E0= -.87462710E+03  d E =-.874627E+03  mag=     6.0000
  19 F= -.87473784E+03 E0= -.87473784E+03  d E =-.874738E+03  mag=     6.0000
  20 F= -.87472615E+03 E0= -.87472615E+03  d E =-.874726E+03  mag=     6.0000
  21 F= -.87475416E+03 E0= -.87475416E+03  d E =-.874754E+03  mag=     6.0000
  22 F= -.87475566E+03 E0= -.87475566E+03  d E =-.874756E+03  mag=     6.0000
  23 F= -.87475292E+03 E0= -.87475292E+03  d E =-.874753E+03  mag=     6.0000
  24 F= -.87473855E+03 E0= -.87473855E+03  d E =-.874739E+03  mag=     6.0000
  25 F= -.87475256E+03 E0= -.87475256E+03  d E =-.874753E+03  mag=     6.0000
  26 F= -.87400033E+03 E0= -.87400033E+03  d E =-.874000E+03  mag=     6.0000
  27 F= -.87474668E+03 E0= -.87474668E+03  d E =-.874747E+03  mag=     6.0000
  28 F= -.87475748E+03 E0= -.87475748E+03  d E =-.874757E+03  mag=     6.0000
   1 F= -.87475842E+03 E0= -.87475842E+03  d E =-.351210E-16  mag=     6.0000

       N       E                     dE             d eps       ncg     rms          rms(c)
DAV:   1    -0.874758410647E+03   -0.87476E+03   -0.25637E-04   824   0.325E-01    0.137E-01
DAV:   2    -0.874758415399E+03   -0.47521E-05   -0.56226E-05   784   0.329E-02    0.121E-01
DAV:   3    -0.874758419070E+03   -0.36710E-05   -0.26268E-05   784   0.218E-02
   1 F= -.87475842E+03 E0= -.87475842E+03  d E =-.351210E-16  mag=     6.0000

  free  energy   TOTEN  =      -874.75841907 eV
  energy  without entropy=     -874.75841907  energy(sigma->0) =     -874.75841907
```

At this charge every ion could keep its nominal one. It started from the perfect crystal's positions, slightly shaken. In 30 steps F fell by 0.76 eV, E0 ended at −874.7584 eV, and the largest force ended at 0.158 eV/Å. The cell's moment is 6.00 μB, against 6.00 without the defect. The relaxation and the second sampling of k took 217 min of wall time on 16 CPU cores.

Its atoms are F 1 to 72, Ti 73 to 84, Co 85 to 86, Zn 87, Sb 88, Yb 89 to 90 and Au 91 to 92. These are the relaxed atoms nearest to the defect, and any others that moved far, with the moments that VASP found in their spheres.

| Atom | From the defect (Å) | Offset x, y, z (Å) | Moved (Å) | Moment (μB) |
|---|---|---|---|---|
| Zn87 (the defect's) | 0.00 | 0.00 0.00 0.00 | 0.16 | −0.23 |
| F9 | 1.82 | 0.32 −1.68 −0.62 | 0.18 | −0.30 |
| F8 | 1.87 | 0.64 −0.61 1.65 | 0.24 | −0.28 |
| F12 | 1.91 | −0.57 1.65 0.77 | 0.29 | 0.30 |
| F11 | 1.99 | 1.59 0.83 −0.86 | 0.15 | 0.04 |
| F7 | 1.99 | −0.94 0.46 −1.68 | 0.13 | −0.02 |
| F10 | 2.14 | −1.88 0.18 1.00 | 0.67 | 0.56 |
| F21 | 3.40 | −2.39 −2.20 −0.99 | 0.18 | 0.00 |
| F30 | 3.48 | −1.00 −3.14 1.10 | 0.08 | 0.00 |
| F46 | 3.51 | 3.40 −0.50 0.70 | 0.08 | 0.00 |
| F40 | 3.61 | 2.26 2.55 1.19 | 0.02 | 0.00 |
| Co85 | 3.70 | −2.54 1.25 −2.38 | 0.20 | 2.85 |
| Co86 | 3.71 | 2.48 1.40 −2.38 | 0.05 | 2.85 |
| F17 | 3.75 | 1.65 −3.04 1.45 | 0.08 | −0.05 |

These pairs are much closer than any of their kind in the perfect crystal: F–F at 1.99 Å.

VASP's levels round the last filled one were these, in eV.

```
 spin component 1
 k-point     1 :       0.2300   -0.2300   -0.2080
  band No.  band energies     occupation
    363      -1.6469      1.00000
    364      -1.5404      1.00000
    365      -1.4633      1.00000
    366      -1.4080      1.00000
    367      -1.1613      1.00000
    368      -1.1155      1.00000
    369      -0.1626      0.00000
    370      -0.0382      0.00000
    371       0.0073      0.00000
    372       1.2893      0.00000
    373       1.3023      0.00000
    374       1.4461      0.00000
 spin component 2
 k-point     1 :       0.2300   -0.2300   -0.2080
  band No.  band energies     occupation
    357      -1.5174      1.00000
    358      -1.4627      1.00000
    359      -1.2573      1.00000
    360      -1.1180      1.00000
    361      -1.0599      1.00000
    362      -0.7409      1.00000
    363       0.7823      0.00000
    364       1.2228      0.00000
    365       1.2300      0.00000
    366       1.3001      0.00000
    367       1.3055      0.00000
    368       1.4382      0.00000
```

The mean potential at the atoms differs from the perfect cell's so that +0.166 eV is added to each, and the perfect cell's highest filled level, −1.241 eV, is taken away. The shares are from VASP's projections on the atoms.

| Spin | Band | Level (eV) | Filling | Atoms spanned | Largest shares |
|---|---|---|---|---|---|
| up | 367 | 0.25 | 1.00 | 4.6 | F8 34%, F9 28%, F7 8% |
| up | 368 | 0.29 | 1.00 | 6.4 | F11 25%, Zn87 17%, F9 16% |
| up | 369 | 1.24 | 0.00 | 4.1 | Zn87 30%, F9 28%, F8 26% |
| up | 370 | 1.37 | 0.00 | 2.4 | Au92 64%, F54 6%, F49 5% |
| down | 359 | 0.15 | 1.00 | 4.2 | Co85 43%, Zn87 14%, F12 10% |
| down | 360 | 0.29 | 1.00 | 2.3 | Co86 63%, Co85 12%, F11 12% |
| down | 361 | 0.35 | 1.00 | 2.9 | Co85 53%, F7 18%, Co86 14% |
| down | 362 | 0.67 | 1.00 | 2.3 | Co86 61%, F11 25%, Zn87 3% |
| down | 363 | 2.19 | 0.00 | 2 | F10 59%, F12 39% |

VASP's potentials at the atoms were these, in eV.

```
       1 -84.5641       2 -83.7940       3 -83.8637       4 -83.4933       5 -83.8437
       6 -83.7411       7 -81.7941       8 -81.4161       9 -81.5714      10 -82.0899
      11 -81.3952      12 -82.1737      13 -83.7003      14 -83.8817      15 -83.5030
      16 -83.4244      17 -83.8295      18 -84.1140      19 -83.9091      20 -84.2596
      21 -83.4604      22 -83.7391      23 -84.0842      24 -83.9895      25 -83.9722
      26 -83.8079      27 -83.8928      28 -84.5000      29 -84.3132      30 -83.4966
      31 -84.2801      32 -83.7023      33 -83.9063      34 -83.6323      35 -83.4161
      36 -83.3934      37 -84.5741      38 -83.7519      39 -83.8404      40 -83.5154
      41 -83.8175      42 -83.7381      43 -83.7061      44 -82.9061      45 -82.8403
      46 -82.7108      47 -83.6386      48 -82.9382      49 -83.7643      50 -83.8609
      51 -83.5123      52 -83.4470      53 -83.8564      54 -84.1358      55 -84.0442
      56 -84.2093      57 -83.3912      58 -83.7253      59 -84.1473      60 -83.9717
      61 -83.9966      62 -83.7647      63 -83.7893      64 -84.4953      65 -84.2413
      66 -83.4091      67 -84.1616      68 -83.6998      69 -83.9134      70 -83.6842
      71 -83.4820      72 -83.3558      73 -63.3226      74 -63.2754      75 -63.8961
      76 -63.6471      77 -63.6522      78 -63.9678      79 -63.3045      80 -63.2617
      81 -63.9466      82 -63.6297      83 -63.7105      84 -63.9325      85 -92.8003
      86 -92.5730      87 -42.7582      88 -98.6023      89 -45.4056      90 -45.4047
      91 -78.4791      92 -78.5588
```

The point-charge model gives +0.245 eV for the images. Beyond 5.19 Å the 43 far atoms' potentials differ from the model's by +0.188 V, with a scatter of 0.046 V. So E_corr = 0.245 − (−1)(0.188) = +0.432 eV.

E_defect − E_perfect = −874.7584 − (−899.5265) = 24.768 eV.

With the second sampling of k the same atoms gave this.

```
   1 F= -.87467225E+03 E0= -.87467225E+03  d E =-.716827E-11  mag=     6.0000
```

There the difference is −874.6722 − (−899.4928) = 24.821 eV. The error bar is √(0.052² + 0.046² + 0.006²), which is rounded to 0.07 eV.

Against the pure elements, with E_F = 0, E_f = 24.768 + (0.432) + (−25.543) − (−8.562) + (−1)(−1.231) = 9.45 ± 0.07 eV. It becomes 9.45 + (−7.20) − (−4.81) = 7.06 eV when fixed by the rival phases.

##### Its transition levels

Its lowest states cross where E_F = (7.79 − (7.40))/1 = 0.39 eV, from +1 to 0.

#### The Nb-on-Ti substitute, on site Ti1

##### Charge +1

VASP printed this energy after each step of the relaxation, in eV, and then these last iterations.

```
   1 F= -.90964347E+03 E0= -.90964347E+03  d E =-.354669E-33  mag=     6.0000
   1 F= -.90958876E+03 E0= -.90958876E+03  d E =-.909589E+03  mag=     6.0000
   2 F= -.91022007E+03 E0= -.91022007E+03  d E =-.910220E+03  mag=     6.0000
   3 F= -.91034633E+03 E0= -.91034633E+03  d E =-.910346E+03  mag=     6.0000
   4 F= -.91041793E+03 E0= -.91041793E+03  d E =-.910418E+03  mag=     6.0000
   5 F= -.91041293E+03 E0= -.91041293E+03  d E =-.910413E+03  mag=     6.0000
   6 F= -.91043076E+03 E0= -.91043076E+03  d E =-.910431E+03  mag=     6.0000
   7 F= -.91040262E+03 E0= -.91040262E+03  d E =-.910403E+03  mag=     6.0000
   8 F= -.91044127E+03 E0= -.91044127E+03  d E =-.910441E+03  mag=     6.0000
   9 F= -.91043911E+03 E0= -.91043911E+03  d E =-.910439E+03  mag=     6.0000
  10 F= -.91042941E+03 E0= -.91042941E+03  d E =-.910429E+03  mag=     6.0000
  11 F= -.91040880E+03 E0= -.91040880E+03  d E =-.910409E+03  mag=     6.0000
  12 F= -.91044260E+03 E0= -.91044260E+03  d E =-.910443E+03  mag=     6.0000
  13 F= -.91043988E+03 E0= -.91043988E+03  d E =-.910440E+03  mag=     6.0000
  14 F= -.91044848E+03 E0= -.91044848E+03  d E =-.910448E+03  mag=     6.0000
  15 F= -.91042001E+03 E0= -.91042001E+03  d E =-.910420E+03  mag=     6.0000
  16 F= -.91046002E+03 E0= -.91046002E+03  d E =-.910460E+03  mag=     6.0000
  17 F= -.91046323E+03 E0= -.91046323E+03  d E =-.910463E+03  mag=     6.0000
  18 F= -.91046781E+03 E0= -.91046781E+03  d E =-.910468E+03  mag=     6.0000
  19 F= -.91046788E+03 E0= -.91046788E+03  d E =-.910468E+03  mag=     6.0000
  20 F= -.91046993E+03 E0= -.91046993E+03  d E =-.910470E+03  mag=     6.0000
  21 F= -.91045302E+03 E0= -.91045302E+03  d E =-.910453E+03  mag=     6.0000
  22 F= -.91047530E+03 E0= -.91047530E+03  d E =-.910475E+03  mag=     6.0000
  23 F= -.91025958E+03 E0= -.91025958E+03  d E =-.910260E+03  mag=     6.0000
  24 F= -.91047251E+03 E0= -.91047251E+03  d E =-.910473E+03  mag=     6.0000
  25 F= -.91044725E+03 E0= -.91044725E+03  d E =-.910447E+03  mag=     6.0000
  26 F= -.91047674E+03 E0= -.91047674E+03  d E =-.910477E+03  mag=     6.0000
  27 F= -.91047310E+03 E0= -.91047310E+03  d E =-.910473E+03  mag=     6.0000
  28 F= -.91036935E+03 E0= -.91036935E+03  d E =-.910369E+03  mag=     6.0000
  29 F= -.91046542E+03 E0= -.91046542E+03  d E =-.910465E+03  mag=     6.0000
   1 F= -.91046801E+03 E0= -.91046801E+03  d E =-.925406E-52  mag=     6.0000

       N       E                     dE             d eps       ncg     rms          rms(c)
DAV:   1    -0.910468001240E+03   -0.91047E+03   -0.27078E-04   856   0.148E-01    0.181E-01
DAV:   2    -0.910468005973E+03   -0.47327E-05   -0.57975E-05   800   0.435E-02    0.144E-01
DAV:   3    -0.910468008127E+03   -0.21534E-05   -0.46621E-05   800   0.255E-02
   1 F= -.91046801E+03 E0= -.91046801E+03  d E =-.925406E-52  mag=     6.0000

  free  energy   TOTEN  =      -910.46800813 eV
  energy  without entropy=     -910.46800813  energy(sigma->0) =     -910.46800813
```

At this charge every ion could keep its nominal one. It started from the perfect crystal's positions, slightly shaken. In 31 steps F fell by 0.82 eV, E0 ended at −910.4680 eV, and the largest force ended at 0.564 eV/Å. The cell's moment is 6.00 μB, against 6.00 without the defect. The relaxation and the second sampling of k took 114 min of wall time on 16 CPU cores.

Its atoms are F 1 to 72, Ti 73 to 83, Co 84 to 85, Nb 86, Sb 87 to 88, Yb 89 to 90 and Au 91 to 92. These are the relaxed atoms nearest to the defect, and any others that moved far, with the moments that VASP found in their spheres.

| Atom | From the defect (Å) | Offset x, y, z (Å) | Moved (Å) | Moment (μB) |
|---|---|---|---|---|
| Nb86 (the defect's) | 0.00 | 0.00 0.00 0.00 | 0.16 | −0.01 |
| F21 | 1.84 | 0.12 1.17 −1.42 | 0.34 | 0.00 |
| F30 | 1.86 | 1.57 0.32 0.95 | 0.18 | 0.00 |
| F53 | 1.90 | −1.08 0.63 1.43 | 0.18 | −0.02 |
| F69 | 1.98 | −1.60 −0.85 −0.80 | 0.08 | 0.00 |
| F5 | 1.99 | 1.04 −1.26 −1.14 | 0.07 | 0.00 |
| F2 | 2.08 | −0.02 −1.74 1.15 | 0.14 | 0.00 |
| F10 | 2.94 | 0.65 2.81 0.57 | 0.28 | 0.00 |
| F45 | 3.09 | −2.36 1.88 −0.67 | 0.20 | 0.00 |
| F9 | 3.44 | 2.77 1.89 −0.78 | 0.13 | 0.00 |
| F24 | 3.60 | 2.35 −2.66 0.63 | 0.03 | 0.00 |
| F72 | 3.74 | −1.09 −3.36 −1.24 | 0.13 | 0.00 |
| F13 | 3.80 | 1.96 −1.49 2.90 | 0.06 | −0.06 |
| F33 | 3.82 | 3.64 −0.93 −0.73 | 0.05 | 0.00 |

VASP's levels round the last filled one were these, in eV.

```
 spin component 1
 k-point     1 :       0.2300   -0.2300   -0.2080
  band No.  band energies     occupation
    359      -2.1218      1.00000
    360      -2.0821      1.00000
    361      -2.0055      1.00000
    362      -1.9514      1.00000
    363      -1.6481      1.00000
    364      -1.5355      1.00000
    365       0.1179      0.00000
    366       0.3759      0.00000
    367       1.7234      0.00000
    368       1.7322      0.00000
    369       1.7586      0.00000
    370       1.8843      0.00000
 spin component 2
 k-point     1 :       0.2300   -0.2300   -0.2080
  band No.  band energies     occupation
    353      -1.5064      1.00000
    354      -1.4915      1.00000
    355      -1.4410      1.00000
    356      -1.4100      1.00000
    357      -1.3451      1.00000
    358      -1.1558      1.00000
    359       1.6677      0.00000
    360       1.7054      0.00000
    361       1.7194      0.00000
    362       1.7295      0.00000
    363       1.7603      0.00000
    364       1.8769      0.00000
```

The mean potential at the atoms differs from the perfect cell's so that +0.011 eV is added to each, and the perfect cell's highest filled level, −1.241 eV, is taken away. The shares are from VASP's projections on the atoms.

| Spin | Band | Level (eV) | Filling | Atoms spanned | Largest shares |
|---|---|---|---|---|---|
| up | 364 | −0.28 | 1.00 | 2.3 | Au91 63%, Au92 16%, F68 6% |
| up | 365 | 1.37 | 0.00 | 2 | Au92 70%, F54 7%, F49 5% |
| down | 358 | 0.10 | 1.00 | 2.7 | Au91 59%, F18 8%, F29 8% |
| down | 359 | 2.92 | 0.00 | 1.2 | Yb89 90%, Ti77 4% |

VASP's potentials at the atoms were these, in eV.

```
       1 -84.1169       2 -83.8057       3 -83.5586       4 -83.2512       5 -84.1269
       6 -83.1801       7 -83.6403       8 -82.7347       9 -82.7571      10 -82.8785
      11 -83.6095      12 -82.8468      13 -83.5060      14 -83.5141      15 -82.9830
      16 -83.1621      17 -83.6222      18 -83.7618      19 -83.6780      20 -83.6865
      21 -84.2243      22 -83.5147      23 -83.7255      24 -83.6827      25 -83.6611
      26 -83.3633      27 -83.6727      28 -84.0870      29 -83.7960      30 -84.2637
      31 -83.7223      32 -83.3169      33 -83.6454      34 -83.2904      35 -83.0727
      36 -83.2966      37 -84.1134      38 -83.4691      39 -83.4860      40 -83.1796
      41 -83.6054      42 -83.1957      43 -83.5886      44 -82.6539      45 -82.8146
      46 -82.5389      47 -83.5630      48 -82.6861      49 -83.4869      50 -83.4994
      51 -83.0135      52 -83.1695      53 -84.4008      54 -83.7267      55 -83.5964
      56 -83.6631      57 -83.1717      58 -83.7628      59 -83.7634      60 -83.5780
      61 -83.5397      62 -83.4622      63 -83.5086      64 -84.0480      65 -83.7739
      66 -83.2731      67 -83.7446      68 -83.3331      69 -84.3694      70 -83.2414
      71 -83.0222      72 -83.1616      73 -63.0637      74 -63.5338      75 -63.4314
      76 -63.3268      77 -63.4771      78 -63.1188      79 -63.0831      80 -63.5269
      81 -63.3287      82 -63.2869      83 -63.4473      84 -92.8348      85 -92.8989
      86 -48.1020      87 -98.5206      88 -98.4131      89 -44.9731      90 -44.9211
      91 -78.2062      92 -78.2638
```

The point-charge model gives +0.245 eV for the images. Beyond 5.19 Å the 48 far atoms' potentials differ from the model's by +0.013 V, with a scatter of 0.081 V. So E_corr = 0.245 − (+1)(0.013) = +0.231 eV.

E_defect − E_perfect = −910.4680 − (−899.5265) = −10.941 eV.

With the second sampling of k the same atoms gave this.

```
   1 F= -.91043477E+03 E0= -.91043477E+03  d E =-.236509E-49  mag=     6.0000
```

There the difference is −910.4348 − (−899.4928) = −10.942 eV. The error bar is √(0.000² + 0.081² + 0.015²), which is rounded to 0.08 eV.

Against the pure elements, with E_F = 0, E_f = −10.941 + (0.231) + (−12.696) − (−24.536) + (+1)(−1.231) = −0.10 ± 0.08 eV. It becomes −0.10 + (−11.86) − (−11.67) = −0.29 eV when fixed by the rival phases.

##### Charge 0

VASP printed this energy after each step of the relaxation, in eV, and then these last iterations.

```
   1 F= -.90903920E+03 E0= -.90903898E+03  d E =-.450619E-03  mag=     7.0000
   1 F= -.90962743E+03 E0= -.90962548E+03  d E =-.909627E+03  mag=     7.0000
   2 F= -.91007200E+03 E0= -.91007009E+03  d E =-.910072E+03  mag=     7.0000
   3 F= -.91002865E+03 E0= -.91002690E+03  d E =-.910029E+03  mag=     7.0000
   4 F= -.91027594E+03 E0= -.91027398E+03  d E =-.910276E+03  mag=     7.0000
   5 F= -.91021528E+03 E0= -.91021334E+03  d E =-.910215E+03  mag=     7.0000
   6 F= -.91033880E+03 E0= -.91033684E+03  d E =-.910339E+03  mag=     7.0000
   7 F= -.91034783E+03 E0= -.91034585E+03  d E =-.910348E+03  mag=     7.0000
   8 F= -.91037447E+03 E0= -.91037257E+03  d E =-.910374E+03  mag=     7.0000
   9 F= -.91036903E+03 E0= -.91036709E+03  d E =-.910369E+03  mag=     7.0000
  10 F= -.90926164E+03 E0= -.90925954E+03  d E =-.909262E+03  mag=     7.0000
  11 F= -.91026266E+03 E0= -.91026075E+03  d E =-.910263E+03  mag=     7.0000
  12 F= -.90980761E+03 E0= -.90980592E+03  d E =-.909808E+03  mag=     7.0000
  13 F= -.91031893E+03 E0= -.91031710E+03  d E =-.910319E+03  mag=     7.0000
  14 F= -.91025486E+03 E0= -.91025324E+03  d E =-.910255E+03  mag=     7.0000
  15 F= -.91035784E+03 E0= -.91035610E+03  d E =-.910358E+03  mag=     7.0000
   1 F= -.91036411E+03 E0= -.91036236E+03  d E =-.349544E-02  mag=     7.0000

       N       E                     dE             d eps       ncg     rms          rms(c)
DAV:   1    -0.910364053686E+03   -0.91036E+03   -0.18099E-03   952   0.116E-01    0.186E-01
DAV:   2    -0.910364079325E+03   -0.25639E-04   -0.45355E-04   880   0.101E-01    0.164E-01
DAV:   3    -0.910364106420E+03   -0.27095E-04   -0.27342E-04   832   0.605E-02
   1 F= -.91036411E+03 E0= -.91036236E+03  d E =-.349544E-02  mag=     7.0000

  free  energy   TOTEN  =      -910.36410642 eV
  energy  without entropy=     -910.36061098  energy(sigma->0) =     -910.36235870
```

It started from PET-OMat's structure, with the bonds round one or two ions bent to hold the extra charge, slightly shaken. In 17 steps F fell by 1.32 eV, E0 ended at −910.3624 eV, and the largest force ended at 0.347 eV/Å. The cell's moment is 7.00 μB, against 6.00 without the defect. The relaxation took 145 min of wall time on 16 CPU cores.

Its atoms are F 1 to 72, Ti 73 to 83, Co 84 to 85, Nb 86, Sb 87 to 88, Yb 89 to 90 and Au 91 to 92. These are the relaxed atoms nearest to the defect, and any others that moved far, with the moments that VASP found in their spheres.

| Atom | From the defect (Å) | Offset x, y, z (Å) | Moved (Å) | Moment (μB) |
|---|---|---|---|---|
| Nb86 (the defect's) | 0.00 | 0.00 0.00 0.00 | 0.31 | 0.00 |
| F21 | 1.86 | 0.06 0.91 −1.62 | 0.66 | 0.00 |
| F30 | 1.87 | 1.62 0.09 0.92 | 0.43 | 0.00 |
| F53 | 1.88 | −1.06 0.61 1.43 | 0.34 | −0.01 |
| F69 | 1.99 | −1.60 −0.95 −0.70 | 0.14 | 0.00 |
| F5 | 2.03 | 1.00 −1.41 −1.06 | 0.16 | 0.00 |
| F2 | 2.14 | −0.10 −1.76 1.20 | 0.21 | 0.00 |
| F10 | 2.44 | 0.54 2.34 0.41 | 0.75 | 0.00 |
| F45 | 3.06 | −2.38 1.81 −0.65 | 0.31 | 0.00 |
| F9 | 3.38 | 2.79 1.74 −0.79 | 0.32 | 0.00 |
| F24 | 3.69 | 2.26 −2.81 0.77 | 0.09 | 0.00 |
| F72 | 3.79 | −1.11 −3.47 −1.01 | 0.25 | 0.00 |
| F66 | 3.80 | −3.66 0.13 1.03 | 0.29 | −0.01 |
| F33 | 3.83 | 3.61 −1.05 −0.69 | 0.16 | 0.00 |
| Au92 | 4.29 | −2.66 0.29 3.35 | 0.14 | −0.38 |
| F12 | 5.19 | 1.55 4.90 0.73 | 0.49 | 0.00 |

VASP's levels round the last filled one were these, in eV.

```
 spin component 1
 k-point     1 :       0.2300   -0.2300   -0.2080
  band No.  band energies     occupation
    360      -1.3626      1.00000
    361      -1.2739      1.00000
    362      -1.1038      1.00000
    363      -1.0461      1.00000
    364      -0.9312      1.00000
    365       0.2010      0.93711
    366       0.2443      0.06289
    367       1.8808      0.00000
    368       1.9036      0.00000
    369       1.9164      0.00000
    370       1.9526      0.00000
    371       2.0030      0.00000
 spin component 2
 k-point     1 :       0.2300   -0.2300   -0.2080
  band No.  band energies     occupation
    353      -1.3942      1.00000
    354      -1.2549      1.00000
    355      -1.2444      1.00000
    356      -1.1449      1.00000
    357      -0.6300      1.00000
    358      -0.5410      1.00000
    359       1.6821      0.00000
    360       1.7811      0.00000
    361       1.8816      0.00000
    362       1.9071      0.00000
    363       1.9168      0.00000
    364       1.9568      0.00000
```

The mean potential at the atoms differs from the perfect cell's so that −0.033 eV is added to each, and the perfect cell's highest filled level, −1.241 eV, is taken away. The shares are from VASP's projections on the atoms.

| Spin | Band | Level (eV) | Filling | Atoms spanned | Largest shares |
|---|---|---|---|---|---|
| up | 362 | 0.10 | 1.00 | 1.3 | Au92 86%, F66 3% |
| up | 363 | 0.16 | 1.00 | 1.6 | Au91 80%, Au92 8%, F68 3% |
| up | 364 | 0.28 | 1.00 | 1.5 | Au92 82%, Au91 6%, F54 3% |
| up | 365 | 1.41 | 0.94 | 3.4 | Au92 39%, Au91 37% |
| up | 366 | 1.45 | 0.06 | 3.4 | Au91 39%, Au92 37%, F18 3% |
| down | 357 | 0.58 | 1.00 | 2.1 | Au91 68%, F13 6%, F29 6% |
| down | 358 | 0.67 | 1.00 | 2 | Au92 70%, F49 6%, F54 5% |
| down | 359 | 2.89 | 0.00 | 1.1 | Yb89 96% |

The orbital that holds the electron, or part of it, spans 3.4 atoms and lies near the conduction band's edge, so the electron has gone to the band. From this start the defect doesn't localise that carrier, so this isn't counted as a charge state of its own. The carrier is taken as free, which leaves out any weaker binding.

##### Its transition levels

Only charge +1 counts as a state of its own, so no level is found.

#### The Zr-on-Sb substitute, on site Sb1

##### Charge +1

VASP printed this energy after each step of the relaxation, in eV, and then these last iterations.

```
   1 F= -.89757827E+03 E0= -.89757211E+03  d E =-.123237E-01  mag=     8.0000
   1 F= -.89858026E+03 E0= -.89857782E+03  d E =-.898580E+03  mag=     8.0000
   2 F= -.89891563E+03 E0= -.89891327E+03  d E =-.898916E+03  mag=     8.0000
   3 F= -.89889592E+03 E0= -.89889227E+03  d E =-.898896E+03  mag=     8.0000
   4 F= -.89941201E+03 E0= -.89940823E+03  d E =-.899412E+03  mag=     8.0000
   5 F= -.89891563E+03 E0= -.89891084E+03  d E =-.898916E+03  mag=     8.0000
   6 F= -.89900416E+03 E0= -.89900013E+03  d E =-.899004E+03  mag=     8.0000
   7 F= -.89890140E+03 E0= -.89889676E+03  d E =-.898901E+03  mag=     8.0000
   8 F= -.89907058E+03 E0= -.89906589E+03  d E =-.899071E+03  mag=     8.0000
   9 F= -.89894730E+03 E0= -.89894730E+03  d E =-.898947E+03  mag=     8.0000
  10 F= -.89958357E+03 E0= -.89958302E+03  d E =-.899584E+03  mag=     8.0002
  11 F= -.89943706E+03 E0= -.89943706E+03  d E =-.899437E+03  mag=     8.0000
  12 F= -.89971989E+03 E0= -.89971989E+03  d E =-.899720E+03  mag=     8.0000
  13 F= -.89981058E+03 E0= -.89981058E+03  d E =-.899811E+03  mag=     8.0000
  14 F= -.89987774E+03 E0= -.89987774E+03  d E =-.899878E+03  mag=     8.0000
  15 F= -.89989399E+03 E0= -.89989399E+03  d E =-.899894E+03  mag=     8.0000
  16 F= -.89991883E+03 E0= -.89991883E+03  d E =-.899919E+03  mag=     8.0000
  17 F= -.89993638E+03 E0= -.89993638E+03  d E =-.899936E+03  mag=     8.0000
  18 F= -.89993946E+03 E0= -.89993946E+03  d E =-.899939E+03  mag=     8.0000
  19 F= -.89992996E+03 E0= -.89992996E+03  d E =-.899930E+03  mag=     8.0000
  20 F= -.89995609E+03 E0= -.89995609E+03  d E =-.899956E+03  mag=     8.0000
  21 F= -.89988854E+03 E0= -.89988854E+03  d E =-.899889E+03  mag=     8.0000
  22 F= -.89998617E+03 E0= -.89998617E+03  d E =-.899986E+03  mag=     8.0000
  23 F= -.89995998E+03 E0= -.89995998E+03  d E =-.899960E+03  mag=     8.0000
  24 F= -.89999530E+03 E0= -.89999530E+03  d E =-.899995E+03  mag=     8.0000
  25 F= -.89998089E+03 E0= -.89998089E+03  d E =-.899981E+03  mag=     8.0000
  26 F= -.89997527E+03 E0= -.89997527E+03  d E =-.899975E+03  mag=     8.0000
  27 F= -.89998028E+03 E0= -.89998028E+03  d E =-.899980E+03  mag=     8.0000
  28 F= -.89955655E+03 E0= -.89955655E+03  d E =-.899557E+03  mag=     8.0000
  29 F= -.89998752E+03 E0= -.89998752E+03  d E =-.899988E+03  mag=     8.0000
  30 F= -.90000234E+03 E0= -.90000234E+03  d E =-.900002E+03  mag=     8.0000
  31 F= -.89966891E+03 E0= -.89966891E+03  d E =-.899669E+03  mag=     8.0000
  32 F= -.89999155E+03 E0= -.89999155E+03  d E =-.899992E+03  mag=     8.0000
  33 F= -.90001696E+03 E0= -.90001696E+03  d E =-.900017E+03  mag=     8.0000
  34 F= -.89983357E+03 E0= -.89983357E+03  d E =-.899834E+03  mag=     8.0000
  35 F= -.90004054E+03 E0= -.90004054E+03  d E =-.900041E+03  mag=     8.0000
  36 F= -.90006835E+03 E0= -.90006835E+03  d E =-.900068E+03  mag=     8.0000
  37 F= -.90011741E+03 E0= -.90011741E+03  d E =-.900117E+03  mag=     8.0000
  38 F= -.90021573E+03 E0= -.90021573E+03  d E =-.900216E+03  mag=     8.0000
  39 F= -.90023073E+03 E0= -.90023073E+03  d E =-.900231E+03  mag=     8.0000
  40 F= -.90024978E+03 E0= -.90024978E+03  d E =-.900250E+03  mag=     8.0000
  41 F= -.90032175E+03 E0= -.90032175E+03  d E =-.900322E+03  mag=     8.0000
  42 F= -.90020073E+03 E0= -.90020073E+03  d E =-.900201E+03  mag=     8.0000
  43 F= -.90033939E+03 E0= -.90033939E+03  d E =-.900339E+03  mag=     8.0000
  44 F= -.90035175E+03 E0= -.90035175E+03  d E =-.900352E+03  mag=     8.0000
  45 F= -.90036672E+03 E0= -.90036672E+03  d E =-.900367E+03  mag=     8.0000
  46 F= -.90036909E+03 E0= -.90036909E+03  d E =-.900369E+03  mag=     8.0000
  47 F= -.90027706E+03 E0= -.90027706E+03  d E =-.900277E+03  mag=     8.0000
  48 F= -.90037279E+03 E0= -.90037279E+03  d E =-.900373E+03  mag=     8.0000
  49 F= -.90036112E+03 E0= -.90036112E+03  d E =-.900361E+03  mag=     8.0000
  50 F= -.90038616E+03 E0= -.90038616E+03  d E =-.900386E+03  mag=     8.0000
  51 F= -.90037716E+03 E0= -.90037716E+03  d E =-.900377E+03  mag=     8.0000
  52 F= -.90038722E+03 E0= -.90038722E+03  d E =-.900387E+03  mag=     8.0000
  53 F= -.90019490E+03 E0= -.90019490E+03  d E =-.900195E+03  mag=     8.0000
  54 F= -.90038900E+03 E0= -.90038900E+03  d E =-.900389E+03  mag=     8.0000
  55 F= -.90037422E+03 E0= -.90037422E+03  d E =-.900374E+03  mag=     8.0000
  56 F= -.90038845E+03 E0= -.90038845E+03  d E =-.900388E+03  mag=     8.0000
  57 F= -.90038748E+03 E0= -.90038748E+03  d E =-.900387E+03  mag=     8.0000
   1 F= -.90038812E+03 E0= -.90038812E+03  d E =-.211587E-21  mag=     8.0000

       N       E                     dE             d eps       ncg     rms          rms(c)
DAV:   1    -0.900388114643E+03   -0.90039E+03   -0.65895E-05   792   0.171E-01    0.346E-02
DAV:   2    -0.900388118564E+03   -0.39202E-05   -0.30080E-05   772   0.245E-02    0.237E-02
DAV:   3    -0.900388120279E+03   -0.17152E-05   -0.13088E-05   772   0.189E-02
   1 F= -.90038812E+03 E0= -.90038812E+03  d E =-.211587E-21  mag=     8.0000

  free  energy   TOTEN  =      -900.38812028 eV
  energy  without entropy=     -900.38812028  energy(sigma->0) =     -900.38812028
```

At this charge every ion could keep its nominal one. It started from the perfect crystal's positions, slightly shaken. In 59 steps F fell by 2.81 eV, E0 ended at −900.3881 eV, and the largest force ended at 0.248 eV/Å. The cell's moment is 8.00 μB, against 6.00 without the defect. The relaxation and the second sampling of k took 442 min of wall time on 16 CPU cores.

Its atoms are F 1 to 72, Ti 73 to 84, Co 85 to 86, Zr 87, Sb 88, Yb 89 to 90 and Au 91 to 92. These are the relaxed atoms nearest to the defect, and any others that moved far, with the moments that VASP found in their spheres.

| Atom | From the defect (Å) | Offset x, y, z (Å) | Moved (Å) | Moment (μB) |
|---|---|---|---|---|
| Zr87 (the defect's) | 0.00 | 0.00 0.00 0.00 | 0.24 | 0.00 |
| F10 | 1.91 | −1.77 −0.55 0.47 | 0.19 | 0.00 |
| F12 | 1.91 | −0.22 1.83 0.50 | 0.16 | 0.00 |
| F8 | 1.94 | 0.66 −0.48 1.76 | 0.36 | 0.00 |
| F7 | 2.11 | −0.89 0.37 −1.88 | 0.27 | 0.03 |
| F9 | 2.19 | 1.20 −1.76 −0.49 | 1.09 | 0.00 |
| F11 | 2.30 | 1.62 0.85 −1.40 | 0.42 | 0.20 |
| F46 | 3.32 | 3.29 −0.24 0.35 | 0.25 | 0.00 |
| F30 | 3.37 | −1.03 −3.12 0.76 | 0.09 | 0.00 |
| F40 | 3.60 | 2.30 2.56 1.06 | 0.06 | 0.00 |
| F21 | 3.63 | −2.40 −2.35 −1.38 | 0.12 | 0.00 |
| F6 | 3.77 | −1.77 −1.28 3.08 | 0.09 | 0.00 |
| F17 | 3.78 | 1.43 −3.10 1.63 | 0.44 | 0.00 |
| F34 | 3.80 | 0.52 −2.15 −3.09 | 0.38 | 0.00 |
| Ti79 | 4.07 | 2.51 −3.17 −0.51 | 0.62 | 0.00 |
| F57 | 4.34 | 3.09 −2.35 −1.94 | 0.73 | 0.00 |
| F66 | 4.79 | 3.77 −2.87 0.69 | 0.52 | 0.00 |
| F52 | 7.40 | 4.16 5.17 −3.27 | 0.33 | 0.00 |

VASP's levels round the last filled one were these, in eV.

```
 spin component 1
 k-point     1 :       0.2300   -0.2300   -0.2080
  band No.  band energies     occupation
    363      -2.1975      1.00000
    364      -2.1652      1.00000
    365      -2.0904      1.00000
    366      -2.0701      1.00000
    367      -1.9733      1.00000
    368      -1.7534      1.00000
    369       0.1089      0.00000
    370       0.2896      0.00000
    371       1.3568      0.00000
    372       1.3957      0.00000
    373       1.5370      0.00000
    374       1.5840      0.00000
 spin component 2
 k-point     1 :       0.2300   -0.2300   -0.2080
  band No.  band energies     occupation
    355      -2.1257      1.00000
    356      -2.0896      1.00000
    357      -2.0793      1.00000
    358      -1.3643      1.00000
    359      -1.2916      1.00000
    360      -1.1964      1.00000
    361      -0.0925      0.00000
    362       0.0037      0.00000
    363       0.1160      0.00000
    364       0.3071      0.00000
    365       1.3503      0.00000
    366       1.4067      0.00000
```

The mean potential at the atoms differs from the perfect cell's so that +0.095 eV is added to each, and the perfect cell's highest filled level, −1.241 eV, is taken away. The shares are from VASP's projections on the atoms.

| Spin | Band | Level (eV) | Filling | Atoms spanned | Largest shares |
|---|---|---|---|---|---|
| up | 368 | −0.42 | 1.00 | 1.4 | Au92 84%, F32 4% |
| up | 369 | 1.45 | 0.00 | 3 | Au91 54%, F17 11%, F13 9% |
| down | 360 | 0.14 | 1.00 | 3.1 | Au92 54%, F49 9%, Co85 8% |
| down | 361 | 1.24 | 0.00 | 1.3 | Co86 87%, F11 6% |
| down | 362 | 1.34 | 0.00 | 1.4 | Co86 85%, F11 5% |

VASP's potentials at the atoms were these, in eV.

```
       1 -84.4468       2 -83.4921       3 -83.6614       4 -83.5971       5 -83.5481
       6 -83.3229       7 -82.3860       8 -81.7069       9 -83.3053      10 -81.8903
      11 -83.9809      12 -81.8995      13 -84.1518      14 -83.7585      15 -83.1441
      16 -83.1285      17 -83.3371      18 -84.7840      19 -83.9185      20 -83.9363
      21 -83.1324      22 -83.5012      23 -84.4000      24 -83.7626      25 -83.7916
      26 -84.0398      27 -83.5331      28 -84.3836      29 -84.4590      30 -83.1308
      31 -83.8415      32 -83.8732      33 -83.8969      34 -83.4958      35 -83.2395
      36 -83.0730      37 -84.3419      38 -82.6640      39 -83.3177      40 -82.8191
      41 -83.2251      42 -83.5760      43 -84.0450      44 -82.8314      45 -82.7605
      46 -82.8509      47 -83.5771      48 -82.8260      49 -83.3200      50 -83.5695
      51 -83.2539      52 -82.9879      53 -83.6745      54 -84.2549      55 -83.6500
      56 -84.0203      57 -83.3172      58 -83.6352      59 -84.3562      60 -83.3159
      61 -83.6294      62 -83.6606      63 -82.8021      64 -84.2203      65 -83.9742
      66 -83.2463      67 -84.1791      68 -83.5914      69 -83.5608      70 -83.2460
      71 -83.0379      72 -82.9589      73 -63.0486      74 -62.9903      75 -64.0139
      76 -63.4941      77 -63.6225      78 -63.5741      79 -63.2674      80 -62.9887
      81 -63.8786      82 -62.8593      83 -63.2984      84 -63.7702      85 -92.8036
      86 -97.0452      87 -88.2226      88 -98.5845      89 -45.0384      90 -45.0061
      91 -80.0853      92 -78.3075
```

Co86, 4.0 Å away, lies 4.0 V from the far atoms' median, and its moment has gone from 2.87 to 3.43 μB, so it holds a carrier. So the alignment leaves out F59. Au91, 4.6 Å away, lies 1.8 V from the far atoms' median, and its moment has gone from −0.70 to 0.00 μB, so it holds a carrier. So the alignment leaves out F13 and F18.

The point-charge model gives +0.245 eV for the images. Beyond 5.19 Å the 40 remaining far atoms' potentials differ from the model's by +0.064 V, with a scatter of 0.269 V. So E_corr = 0.245 − (+1)(0.064) = +0.181 eV.

E_defect − E_perfect = −900.3881 − (−899.5265) = −0.862 eV.

With the second sampling of k the same atoms gave this.

```
   1 F= -.89939422E+03 E0= -.89939422E+03  d E =-.341447E-12  mag=     8.0000
```

There the difference is −899.3942 − (−899.4928) = 0.099 eV. The error bar is √(0.960² + 0.269² + 0.007²), which is rounded to 1.00 eV.

Against the pure elements, with E_F = 0, E_f = −0.862 + (0.181) + (−25.543) − (−22.533) + (+1)(−1.231) = −4.92 ± 1.00 eV. It becomes −4.92 + (−7.20) − (−14.43) = 2.31 eV when fixed by the rival phases.

##### Charge 0

VASP printed this energy after each step of the relaxation, in eV, and then these last iterations.

```
   1 F= -.89948425E+03 E0= -.89948136E+03  d E =-.579043E-02  mag=     7.0000
   1 F= -.89990665E+03 E0= -.89990554E+03  d E =-.899907E+03  mag=     7.0000
   2 F= -.90050309E+03 E0= -.90050191E+03  d E =-.900503E+03  mag=     7.0000
   3 F= -.90057179E+03 E0= -.90057147E+03  d E =-.900572E+03  mag=     7.0000
   4 F= -.89957826E+03 E0= -.89957826E+03  d E =-.899578E+03  mag=     7.0000
   5 F= -.90066347E+03 E0= -.90066347E+03  d E =-.900663E+03  mag=     7.0000
   6 F= -.90071904E+03 E0= -.90071904E+03  d E =-.900719E+03  mag=     7.0000
   7 F= -.90085094E+03 E0= -.90085094E+03  d E =-.900851E+03  mag=     7.0000
   8 F= -.90085384E+03 E0= -.90085384E+03  d E =-.900854E+03  mag=     7.0000
   9 F= -.90088494E+03 E0= -.90088494E+03  d E =-.900885E+03  mag=     7.0000
  10 F= -.90088222E+03 E0= -.90088222E+03  d E =-.900882E+03  mag=     7.0000
  11 F= -.90089994E+03 E0= -.90089994E+03  d E =-.900900E+03  mag=     7.0000
  12 F= -.90089557E+03 E0= -.90089557E+03  d E =-.900896E+03  mag=     7.0000
  13 F= -.90090871E+03 E0= -.90090871E+03  d E =-.900909E+03  mag=     7.0000
  14 F= -.90078773E+03 E0= -.90078773E+03  d E =-.900788E+03  mag=     7.0000
  15 F= -.90091556E+03 E0= -.90091556E+03  d E =-.900916E+03  mag=     7.0000
  16 F= -.90088109E+03 E0= -.90088109E+03  d E =-.900881E+03  mag=     7.0000
  17 F= -.90092378E+03 E0= -.90092378E+03  d E =-.900924E+03  mag=     7.0000
  18 F= -.90091894E+03 E0= -.90091894E+03  d E =-.900919E+03  mag=     7.0000
  19 F= -.90088421E+03 E0= -.90088421E+03  d E =-.900884E+03  mag=     7.0000
  20 F= -.90091951E+03 E0= -.90091951E+03  d E =-.900920E+03  mag=     7.0000
  21 F= -.90090969E+03 E0= -.90090969E+03  d E =-.900910E+03  mag=     7.0000
  22 F= -.90092714E+03 E0= -.90092714E+03  d E =-.900927E+03  mag=     7.0000
  23 F= -.90090168E+03 E0= -.90090168E+03  d E =-.900902E+03  mag=     7.0000
  24 F= -.90092926E+03 E0= -.90092926E+03  d E =-.900929E+03  mag=     7.0000
   1 F= -.90093015E+03 E0= -.90093015E+03  d E =-.734683E-55  mag=     7.0000
   1 F= -.90090409E+03 E0= -.90090409E+03  d E =-.300357E-57  mag=     7.0000
   1 F= -.90093036E+03 E0= -.90093036E+03  d E =-.115045E-51  mag=     7.0000

       N       E                     dE             d eps       ncg     rms          rms(c)
DAV:   1    -0.900930317676E+03   -0.90093E+03   -0.21636E-03   944   0.163E-01    0.673E-02
DAV:   2    -0.900930345891E+03   -0.28215E-04   -0.27225E-04   816   0.778E-02    0.101E-01
DAV:   3    -0.900930356350E+03   -0.10459E-04   -0.10453E-04   772   0.560E-02
   1 F= -.90093036E+03 E0= -.90093036E+03  d E =-.115045E-51  mag=     7.0000

  free  energy   TOTEN  =      -900.93035635 eV
  energy  without entropy=     -900.93035635  energy(sigma->0) =     -900.93035635
```

It has 1 electron more than the nominal charges would give. It started from PET-OMat's structure, with the bonds round one or two ions bent to hold the extra charge, slightly shaken. In 28 steps F fell by 1.45 eV, E0 ended at −900.9304 eV, and the largest force ended at 0.167 eV/Å. The cell's moment is 7.00 μB, against 6.00 without the defect. The relaxation and the second sampling of k took 209 min of wall time on 16 CPU cores.

Its atoms are F 1 to 72, Ti 73 to 84, Co 85 to 86, Zr 87, Sb 88, Yb 89 to 90 and Au 91 to 92. These are the relaxed atoms nearest to the defect, and any others that moved far, with the moments that VASP found in their spheres.

| Atom | From the defect (Å) | Offset x, y, z (Å) | Moved (Å) | Moment (μB) |
|---|---|---|---|---|
| Zr87 (the defect's) | 0.00 | 0.00 0.00 0.00 | 0.26 | 0.00 |
| F10 | 1.93 | −1.79 −0.50 0.51 | 0.27 | 0.00 |
| F12 | 1.95 | 0.06 1.86 0.56 | 0.21 | 0.00 |
| F9 | 1.95 | 0.88 −1.49 −0.90 | 0.40 | 0.01 |
| F8 | 1.97 | 0.76 −0.62 1.71 | 0.49 | 0.00 |
| F7 | 2.11 | −0.79 0.55 −1.87 | 0.10 | 0.03 |
| F11 | 2.45 | 1.83 0.97 −1.32 | 0.33 | 0.26 |
| F30 | 3.25 | −0.72 −3.08 0.73 | 0.08 | 0.00 |
| F21 | 3.46 | −2.13 −2.32 −1.43 | 0.11 | 0.00 |
| F46 | 3.61 | 3.57 −0.39 0.36 | 0.16 | 0.00 |
| F6 | 3.67 | −1.52 −1.28 3.08 | 0.11 | 0.00 |
| F17 | 3.71 | 1.90 −2.95 1.20 | 0.04 | −0.05 |
| F47 | 3.76 | −3.51 0.82 −1.06 | 0.08 | 0.01 |
| F40 | 3.77 | 2.57 2.58 0.97 | 0.03 | 0.00 |

VASP's levels round the last filled one were these, in eV.

```
 spin component 1
 k-point     1 :       0.2300   -0.2300   -0.2080
  band No.  band energies     occupation
    363      -1.9022      1.00000
    364      -1.8126      1.00000
    365      -1.7808      1.00000
    366      -1.7368      1.00000
    367      -1.6375      1.00000
    368      -1.5179      1.00000
    369       0.0766      0.00000
    370       0.1465      0.00000
    371       1.3927      0.00000
    372       1.4915      0.00000
    373       1.6206      0.00000
    374       1.6428      0.00000
 spin component 2
 k-point     1 :       0.2300   -0.2300   -0.2080
  band No.  band energies     occupation
    356      -1.7722      1.00000
    357      -1.6579      1.00000
    358      -1.4370      1.00000
    359      -1.3932      1.00000
    360      -1.2985      1.00000
    361      -1.1352      1.00000
    362       0.0825      0.00000
    363       0.1658      0.00000
    364       0.5252      0.00000
    365       1.4077      0.00000
    366       1.4595      0.00000
    367       1.4782      0.00000
```

The mean potential at the atoms differs from the perfect cell's so that +0.046 eV is added to each, and the perfect cell's highest filled level, −1.241 eV, is taken away. The shares are from VASP's projections on the atoms.

| Spin | Band | Level (eV) | Filling | Atoms spanned | Largest shares |
|---|---|---|---|---|---|
| up | 368 | −0.23 | 1.00 | 2.3 | Au91 64%, F8 13%, F12 3% |
| up | 369 | 1.36 | 0.00 | 2.1 | Au92 68%, F49 6%, F53 5% |
| down | 361 | 0.15 | 1.00 | 1.5 | Co85 81%, F7 10% |
| down | 362 | 1.37 | 0.00 | 1.3 | Co86 87%, F11 8% |

E_defect − E_perfect = −900.9304 − (−899.5265) = −1.404 eV.

With the second sampling of k the same atoms gave this.

```
   1 F= -.90089191E+03 E0= -.90089191E+03  d E =-.331245E-12  mag=     7.0000
```

There the difference is −900.8919 − (−899.4928) = −1.399 eV. The error bar is √(0.005² + 0.002²), which is rounded to 0.01 eV.

Against the pure elements, with E_F = 0, E_f = −1.404 + (−25.543) − (−22.533) = −4.41 ± 0.01 eV. It becomes −4.41 + (−7.20) − (−14.43) = 2.81 eV when fixed by the rival phases.

##### Charge −1

VASP printed this energy after each step of the relaxation, in eV, and then these last iterations.

```
   1 F= -.90077339E+03 E0= -.90076810E+03  d E =-.105810E-01  mag=     6.7892
   1 F= -.90133045E+03 E0= -.90133032E+03  d E =-.901330E+03  mag=     6.0063
   2 F= -.90083608E+03 E0= -.90083608E+03  d E =-.900836E+03  mag=     6.0000
   3 F= -.90154088E+03 E0= -.90154088E+03  d E =-.901541E+03  mag=     6.0000
   4 F= -.90161134E+03 E0= -.90161134E+03  d E =-.901611E+03  mag=     6.0000
   5 F= -.90164997E+03 E0= -.90164997E+03  d E =-.901650E+03  mag=     6.0000
   6 F= -.90165885E+03 E0= -.90165885E+03  d E =-.901659E+03  mag=     6.0000
   7 F= -.90164424E+03 E0= -.90164424E+03  d E =-.901644E+03  mag=     6.0000
   8 F= -.90165767E+03 E0= -.90165767E+03  d E =-.901658E+03  mag=     6.0000
   9 F= -.90156264E+03 E0= -.90156264E+03  d E =-.901563E+03  mag=     6.0000
  10 F= -.90166715E+03 E0= -.90166715E+03  d E =-.901667E+03  mag=     6.0000
  11 F= -.90163791E+03 E0= -.90163791E+03  d E =-.901638E+03  mag=     6.0000
  12 F= -.90167053E+03 E0= -.90167053E+03  d E =-.901671E+03  mag=     6.0000
  13 F= -.90166751E+03 E0= -.90166751E+03  d E =-.901668E+03  mag=     6.0000
  14 F= -.90156022E+03 E0= -.90156022E+03  d E =-.901560E+03  mag=     6.0000
  15 F= -.90166431E+03 E0= -.90166431E+03  d E =-.901664E+03  mag=     6.0000
  16 F= -.90161547E+03 E0= -.90161547E+03  d E =-.901615E+03  mag=     6.0000
  17 F= -.90166763E+03 E0= -.90166763E+03  d E =-.901668E+03  mag=     6.0000
   1 F= -.90167604E+03 E0= -.90167604E+03  d E =-.454722E-19  mag=     6.0000
   1 F= -.90165898E+03 E0= -.90165898E+03  d E =-.189023E-30  mag=     6.0000
   1 F= -.90166878E+03 E0= -.90166878E+03  d E =-.525746E-25  mag=     6.0000

       N       E                     dE             d eps       ncg     rms          rms(c)
DAV:   1    -0.901668740306E+03   -0.90167E+03   -0.28452E-03   916   0.186E-01    0.277E-01
DAV:   2    -0.901668768225E+03   -0.27920E-04   -0.27635E-04   812   0.848E-02    0.241E-01
DAV:   3    -0.901668780846E+03   -0.12621E-04   -0.11839E-04   772   0.483E-02
   1 F= -.90166878E+03 E0= -.90166878E+03  d E =-.525746E-25  mag=     6.0000

  free  energy   TOTEN  =      -901.66878085 eV
  energy  without entropy=     -901.66878085  energy(sigma->0) =     -901.66878085
```

It has 2 electrons more than the nominal charges would give. It started from the neutral state's atoms. In 21 steps F fell by 0.90 eV, E0 ended at −901.6688 eV, and the largest force ended at 0.209 eV/Å. The cell's moment is 6.00 μB, against 6.00 without the defect. The relaxation and the second sampling of k took 129 min of wall time on 16 CPU cores.

Its atoms are F 1 to 72, Ti 73 to 84, Co 85 to 86, Zr 87, Sb 88, Yb 89 to 90 and Au 91 to 92. These are the relaxed atoms nearest to the defect, and any others that moved far, with the moments that VASP found in their spheres.

| Atom | From the defect (Å) | Offset x, y, z (Å) | Moved (Å) | Moment (μB) |
|---|---|---|---|---|
| Zr87 (the defect's) | 0.00 | 0.00 0.00 0.00 | 0.23 | 0.00 |
| F10 | 1.95 | −1.82 −0.58 0.43 | 0.28 | 0.00 |
| F12 | 1.97 | −0.17 1.80 0.80 | 0.37 | 0.00 |
| F9 | 1.98 | 0.73 −1.68 −0.74 | 0.48 | 0.00 |
| F8 | 1.99 | 0.63 −0.67 1.77 | 0.54 | 0.00 |
| F11 | 2.12 | 1.63 0.85 −1.07 | 0.06 | 0.03 |
| F7 | 2.13 | −0.89 0.55 −1.86 | 0.11 | 0.03 |
| F30 | 3.35 | −0.85 −3.13 0.82 | 0.07 | 0.00 |
| F21 | 3.54 | −2.22 −2.35 −1.44 | 0.20 | 0.00 |
| F46 | 3.55 | 3.49 −0.48 0.43 | 0.16 | 0.00 |
| F17 | 3.70 | 1.79 −2.97 1.28 | 0.11 | −0.05 |
| F40 | 3.70 | 2.44 2.61 0.98 | 0.05 | 0.00 |
| F6 | 3.77 | −1.74 −1.25 3.10 | 0.16 | 0.00 |
| Co85 | 3.83 | −2.48 1.34 −2.59 | 0.14 | 2.87 |

VASP's levels round the last filled one were these, in eV.

```
 spin component 1
 k-point     1 :       0.2300   -0.2300   -0.2080
  band No.  band energies     occupation
    363      -1.6971      1.00000
    364      -1.6845      1.00000
    365      -1.6383      1.00000
    366      -1.5702      1.00000
    367      -1.4911      1.00000
    368      -1.3856      1.00000
    369       0.0813      0.00000
    370       0.1213      0.00000
    371       1.4662      0.00000
    372       1.5222      0.00000
    373       1.6386      0.00000
    374       1.6700      0.00000
 spin component 2
 k-point     1 :       0.2300   -0.2300   -0.2080
  band No.  band energies     occupation
    357      -1.4380      1.00000
    358      -1.4180      1.00000
    359      -1.3302      1.00000
    360      -1.2287      1.00000
    361      -1.1579      1.00000
    362      -1.0480      1.00000
    363       1.4084      0.00000
    364       1.4160      0.00000
    365       1.4774      0.00000
    366       1.5124      0.00000
    367       1.6302      0.00000
    368       1.6590      0.00000
```

The mean potential at the atoms differs from the perfect cell's so that −0.029 eV is added to each, and the perfect cell's highest filled level, −1.241 eV, is taken away. The shares are from VASP's projections on the atoms.

| Spin | Band | Level (eV) | Filling | Atoms spanned | Largest shares |
|---|---|---|---|---|---|
| up | 368 | −0.17 | 1.00 | 4.8 | F8 28%, F9 28%, Au91 19% |
| up | 369 | 1.29 | 0.00 | 2.3 | Au92 65%, F54 6%, F49 6% |
| up | 370 | 1.33 | 0.00 | 2.3 | Au91 65%, F13 6%, F18 5% |
| down | 362 | 0.16 | 1.00 | 2.7 | Co86 57%, Co85 16%, F11 12% |
| down | 363 | 2.62 | 0.00 | 1.2 | Yb90 92% |

VASP's potentials at the atoms were these, in eV.

```
       1 -84.4413       2 -83.5325       3 -83.6432       4 -83.2833       5 -83.5271
       6 -83.5896       7 -82.1368       8 -81.3788       9 -80.9702      10 -81.2181
      11 -81.9914      12 -80.9776      13 -83.4537      14 -83.6927      15 -83.3161
      16 -83.2164      17 -83.5064      18 -83.9410      19 -83.8233      20 -84.0723
      21 -83.1778      22 -83.5564      23 -83.9614      24 -83.7686      25 -83.8110
      26 -83.6538      27 -83.6464      28 -84.4174      29 -83.9350      30 -83.3196
      31 -84.0257      32 -83.5515      33 -83.7462      34 -83.4816      35 -83.2329
      36 -83.1687      37 -84.3280      38 -83.4953      39 -83.6634      40 -83.2812
      41 -83.5067      42 -83.5331      43 -83.6277      44 -82.8139      45 -82.7822
      46 -82.7025      47 -83.5541      48 -82.8264      49 -83.5467      50 -83.7211
      51 -83.3323      52 -83.2044      53 -83.6170      54 -83.9242      55 -83.8815
      56 -84.0569      57 -83.1173      58 -83.5383      59 -83.9332      60 -83.6897
      61 -83.8210      62 -83.6324      63 -83.5178      64 -84.2961      65 -84.0363
      66 -83.1567      67 -83.9566      68 -83.5240      69 -83.6832      70 -83.4841
      71 -83.2682      72 -83.1173      73 -63.1463      74 -63.0691      75 -63.7530
      76 -63.4554      77 -63.5165      78 -63.7600      79 -63.1469      80 -63.0487
      81 -63.7599      82 -63.3838      83 -63.5269      84 -63.7062      85 -92.7236
      86 -92.6713      87 -87.3042      88 -98.5522      89 -45.2124      90 -45.2331
      91 -78.2381      92 -78.3909
```

The point-charge model gives +0.245 eV for the images. Beyond 5.19 Å the 42 far atoms' potentials differ from the model's by −0.016 V, with a scatter of 0.043 V. So E_corr = 0.245 − (−1)(−0.016) = +0.229 eV.

E_defect − E_perfect = −901.6688 − (−899.5265) = −2.142 eV.

With the second sampling of k the same atoms gave this.

```
   1 F= -.90163717E+03 E0= -.90163717E+03  d E =-.354018E-19  mag=     6.0000
```

There the difference is −901.6372 − (−899.4928) = −2.144 eV. The error bar is √(0.002² + 0.043² + 0.013²), which is rounded to 0.05 eV.

Against the pure elements, with E_F = 0, E_f = −2.142 + (0.229) + (−25.543) − (−22.533) + (−1)(−1.231) = −3.69 ± 0.05 eV. It becomes −3.69 + (−7.20) − (−14.43) = 3.54 eV when fixed by the rival phases.

##### Its transition levels

Its lowest states cross where E_F = (−4.41 − (−4.92))/1 = 0.51 eV, from +1 to 0 and E_F = (−3.69 − (−4.41))/1 = 0.72 eV, from 0 to −1.

#### The O-on-F substitute, on site F18

##### Charge +1, started with one Sb oxidised by two

VASP printed this energy after each step of the relaxation, in eV, and then these last iterations.

```
   1 F= -.89730347E+03 E0= -.89729988E+03  d E =-.718685E-02  mag=     8.0000
   1 F= -.89820625E+03 E0= -.89820175E+03  d E =-.898206E+03  mag=     8.0000
   2 F= -.89875992E+03 E0= -.89875578E+03  d E =-.898760E+03  mag=     8.0000
   3 F= -.89893353E+03 E0= -.89893060E+03  d E =-.898934E+03  mag=     8.0000
   4 F= -.89908607E+03 E0= -.89908607E+03  d E =-.899086E+03  mag=     8.0000
   5 F= -.89925159E+03 E0= -.89925159E+03  d E =-.899252E+03  mag=     8.0000
   6 F= -.89929586E+03 E0= -.89929586E+03  d E =-.899296E+03  mag=     8.0000
   7 F= -.89935317E+03 E0= -.89935317E+03  d E =-.899353E+03  mag=     8.0000
   8 F= -.89938546E+03 E0= -.89938546E+03  d E =-.899385E+03  mag=     8.0000
   9 F= -.89938759E+03 E0= -.89938759E+03  d E =-.899388E+03  mag=     8.0000
  10 F= -.89936732E+03 E0= -.89936732E+03  d E =-.899367E+03  mag=     8.0000
  11 F= -.89931547E+03 E0= -.89931547E+03  d E =-.899315E+03  mag=     8.0000
  12 F= -.89940980E+03 E0= -.89940980E+03  d E =-.899410E+03  mag=     8.0000
  13 F= -.89933082E+03 E0= -.89933082E+03  d E =-.899331E+03  mag=     8.0000
  14 F= -.89942524E+03 E0= -.89942524E+03  d E =-.899425E+03  mag=     8.0000
  15 F= -.89941846E+03 E0= -.89941846E+03  d E =-.899418E+03  mag=     8.0000
  16 F= -.89940955E+03 E0= -.89940955E+03  d E =-.899410E+03  mag=     8.0000
  17 F= -.89940763E+03 E0= -.89940763E+03  d E =-.899408E+03  mag=     8.0000
  18 F= -.89940724E+03 E0= -.89940724E+03  d E =-.899407E+03  mag=     8.0000
  19 F= -.89922407E+03 E0= -.89922407E+03  d E =-.899224E+03  mag=     8.0000
  20 F= -.89942248E+03 E0= -.89942248E+03  d E =-.899422E+03  mag=     8.0000
  21 F= -.89941072E+03 E0= -.89941072E+03  d E =-.899411E+03  mag=     8.0000
   1 F= -.89943430E+03 E0= -.89943430E+03  d E =-.865252E-14  mag=     8.0000
   1 F= -.89924402E+03 E0= -.89924402E+03  d E =-.341497E-66  mag=     8.0000
   1 F= -.89945643E+03 E0= -.89945643E+03  d E =-.426657E-67  mag=     8.0000
   1 F= -.89946073E+03 E0= -.89946073E+03  d E =-.183172E-13  mag=     8.0000
   1 F= -.89946809E+03 E0= -.89946809E+03  d E =-.453118E-11  mag=     8.0000
   1 F= -.89947142E+03 E0= -.89947142E+03  d E =-.142075E-11  mag=     8.0000
   1 F= -.89927980E+03 E0= -.89927980E+03  d E =-.721482E-16  mag=     8.0000
   1 F= -.89947223E+03 E0= -.89947223E+03  d E =-.107986E-13  mag=     8.0000

       N       E                     dE             d eps       ncg     rms          rms(c)
DAV:   1    -0.899472183248E+03   -0.89947E+03   -0.50632E-03  1152   0.183E-01    0.968E-01
DAV:   2    -0.899472211941E+03   -0.28693E-04   -0.41971E-04   848   0.106E-01    0.984E-01
DAV:   3    -0.899472232802E+03   -0.20861E-04   -0.21936E-04   800   0.669E-02
   1 F= -.89947223E+03 E0= -.89947223E+03  d E =-.107986E-13  mag=     8.0000

  free  energy   TOTEN  =      -899.47223280 eV
  energy  without entropy=     -899.47223280  energy(sigma->0) =     -899.47223280
```

It has 2 holes more than the nominal charges would give. It started from the atoms of charge 0, with that cation's neighbours drawn in. In 30 steps F fell by 2.17 eV, E0 ended at −899.4722 eV, and the largest force ended at 0.156 eV/Å. The cell's moment is 8.00 μB, against 6.00 without the defect. The relaxation and the second sampling of k took 160 min of wall time on 16 CPU cores.

Its atoms are O 1, F 2 to 72, Ti 73 to 84, Co 85 to 86, Sb 87 to 88, Yb 89 to 90 and Au 91 to 92. These are the relaxed atoms nearest to the defect, and any others that moved far, with the moments that VASP found in their spheres.

| Atom | From the defect (Å) | Offset x, y, z (Å) | Moved (Å) | Moment (μB) |
|---|---|---|---|---|
| O1 (the defect's) | 0.00 | 0.00 0.00 0.00 | 0.15 | 0.00 |
| Ti75 | 1.81 | −1.54 −0.05 0.94 | 0.24 | 0.01 |
| Au91 | 1.90 | 0.64 0.13 −1.79 | 0.18 | 0.00 |
| F29 | 2.58 | 1.25 1.92 −1.19 | 0.15 | 0.00 |
| F32 | 2.59 | −2.47 −0.56 −0.54 | 0.17 | 0.00 |
| F26 | 2.66 | −0.61 0.30 2.57 | 0.12 | 0.02 |
| F2 | 2.73 | −1.89 1.88 0.60 | 0.08 | 0.00 |
| F14 | 2.77 | −0.11 −1.64 −2.22 | 0.15 | 0.00 |
| F28 | 2.86 | −1.50 −1.93 1.49 | 0.15 | 0.00 |
| F59 | 2.88 | 1.99 0.14 2.07 | 0.07 | 0.01 |
| F68 | 2.93 | 2.84 −0.51 −0.51 | 0.21 | 0.00 |
| F35 | 3.03 | 0.72 −2.93 0.24 | 0.08 | 0.00 |
| F7 | 3.24 | −1.56 2.03 −1.98 | 0.10 | 0.00 |
| Ti81 | 3.65 | 3.49 0.02 1.08 | 0.05 | 0.01 |
| Au92 | 4.88 | −4.50 0.15 −1.87 | 0.14 | 0.00 |

VASP's levels round the last filled one were these, in eV.

```
 spin component 1
 k-point     1 :       0.2300   -0.2300   -0.2080
  band No.  band energies     occupation
    359      -2.3959      1.00000
    360      -2.3314      1.00000
    361      -2.2940      1.00000
    362      -2.2389      1.00000
    363      -1.6737      1.00000
    364      -1.4944      1.00000
    365      -0.2658      0.00000
    366       0.4272      0.00000
    367       1.3909      0.00000
    368       1.5715      0.00000
    369       1.6509      0.00000
    370       1.7736      0.00000
 spin component 2
 k-point     1 :       0.2300   -0.2300   -0.2080
  band No.  band energies     occupation
    351      -1.6865      1.00000
    352      -1.5735      1.00000
    353      -1.4333      1.00000
    354      -1.3665      1.00000
    355      -1.3050      1.00000
    356      -1.2563      1.00000
    357      -0.2675      0.00000
    358       0.4241      0.00000
    359       1.3883      0.00000
    360       1.5578      0.00000
    361       1.5785      0.00000
    362       1.5979      0.00000
```

The mean potential at the atoms differs from the perfect cell's so that +0.071 eV is added to each, and the perfect cell's highest filled level, −1.241 eV, is taken away. The shares are from VASP's projections on the atoms.

| Spin | Band | Level (eV) | Filling | Atoms spanned | Largest shares |
|---|---|---|---|---|---|
| up | 364 | −0.18 | 1.00 | 3.4 | O1 47%, Au91 26%, Ti75 7% |
| up | 365 | 1.05 | 0.00 | 2.9 | Au92 56%, F54 9%, F49 9% |
| down | 356 | 0.06 | 1.00 | 1.5 | Co85 81%, F23 5%, F47 3% |
| down | 357 | 1.04 | 0.00 | 2.9 | Au92 56%, F54 9%, F49 9% |

VASP's potentials at the atoms were these, in eV.

```
       1 -78.6541       2 -84.0861       3 -83.6138       4 -83.6658       5 -83.5768
       6 -83.8720       7 -83.4752       8 -83.5053       9 -82.5544      10 -82.4874
      11 -82.3786      12 -83.4547      13 -82.5680      14 -84.0138      15 -83.3802
      16 -83.1980      17 -83.1873      18 -83.9130      19 -83.5091      20 -83.7777
      21 -83.3358      22 -83.4847      23 -82.7822      24 -83.7599      25 -83.5082
      26 -83.2533      27 -83.6274      28 -83.9008      29 -84.3755      30 -83.3227
      31 -84.1411      32 -82.9681      33 -83.6606      34 -83.2030      35 -83.0162
      36 -83.2086      37 -84.3964      38 -83.5982      39 -83.6832      40 -83.6818
      41 -83.7047      42 -83.4907      43 -83.5131      44 -82.5128      45 -82.4921
      46 -82.2949      47 -83.3696      48 -82.5814      49 -84.1702      50 -83.5407
      51 -83.2531      52 -83.1769      53 -84.3098      54 -84.6073      55 -83.6419
      56 -83.9923      57 -83.2638      58 -83.5149      59 -84.2732      60 -83.8240
      61 -83.6621      62 -83.7899      63 -83.6738      64 -84.2896      65 -84.4607
      66 -83.2582      67 -84.1427      68 -83.6597      69 -83.7417      70 -83.2685
      71 -83.0937      72 -83.1218      73 -63.3245      74 -63.0470      75 -62.7632
      76 -63.5437      77 -63.2129      78 -63.6586      79 -63.1965      80 -63.0299
      81 -63.8633      82 -63.5607      83 -63.3337      84 -63.7534      85 -92.7377
      86 -92.8423      87 -98.2290      88 -98.2285      89 -45.0462      90 -45.0538
      91 -79.7763      92 -80.2854
```

Au92, 4.9 Å away, lies 2.0 V from the far atoms' median, and its moment has gone from −0.70 to 0.00 μB, so it holds a carrier. So the alignment leaves out F49.

The point-charge model gives +0.245 eV for the images. Beyond 5.19 Å the 51 remaining far atoms' potentials differ from the model's by +0.103 V, with a scatter of 0.177 V. So E_corr = 0.245 − (+1)(0.103) = +0.142 eV.

E_defect − E_perfect = −899.4722 − (−899.5265) = 0.054 eV.

With the second sampling of k the same atoms gave this.

```
   1 F= -.89944120E+03 E0= -.89944120E+03  d E =-.136852E-30  mag=     8.0000
```

There the difference is −899.4412 − (−899.4928) = 0.052 eV. The error bar is √(0.003² + 0.177² + 0.004²), which is rounded to 0.18 eV.

Against the pure elements, with E_F = 0, E_f = 0.054 + (0.142) + (−2.857) − (−5.676) + (+1)(−1.231) = 1.78 ± 0.18 eV. It becomes 1.78 + (−1.46) − (−0.37) = 0.69 eV when fixed by the rival phases.

##### Charge 0

VASP printed this energy after each step of the relaxation, in eV, and then these last iterations.

```
   1 F= -.89952952E+03 E0= -.89952952E+03  d E =-.625945E-65  mag=     7.0000
   1 F= -.89991201E+03 E0= -.89991201E+03  d E =-.899912E+03  mag=     7.0000
   2 F= -.90009105E+03 E0= -.90009105E+03  d E =-.900091E+03  mag=     7.0000
   3 F= -.90015039E+03 E0= -.90015039E+03  d E =-.900150E+03  mag=     7.0000
   4 F= -.90020830E+03 E0= -.90020830E+03  d E =-.900208E+03  mag=     7.0000
   5 F= -.90016011E+03 E0= -.90016011E+03  d E =-.900160E+03  mag=     7.0000
   6 F= -.90021756E+03 E0= -.90021756E+03  d E =-.900218E+03  mag=     7.0000
   7 F= -.90020090E+03 E0= -.90020090E+03  d E =-.900201E+03  mag=     7.0000
   8 F= -.90022764E+03 E0= -.90022764E+03  d E =-.900228E+03  mag=     7.0000
   9 F= -.90022385E+03 E0= -.90022385E+03  d E =-.900224E+03  mag=     7.0000
  10 F= -.90021592E+03 E0= -.90021592E+03  d E =-.900216E+03  mag=     7.0000
  11 F= -.90020250E+03 E0= -.90020250E+03  d E =-.900203E+03  mag=     7.0000
  12 F= -.90021091E+03 E0= -.90021091E+03  d E =-.900211E+03  mag=     7.0000
  13 F= -.89983468E+03 E0= -.89983468E+03  d E =-.899835E+03  mag=     7.0000
  14 F= -.90021467E+03 E0= -.90021467E+03  d E =-.900215E+03  mag=     7.0000
  15 F= -.90022387E+03 E0= -.90022387E+03  d E =-.900224E+03  mag=     7.0000
   1 F= -.90022486E+03 E0= -.90022486E+03  d E =-.177023E-11  mag=     7.0000

       N       E                     dE             d eps       ncg     rms          rms(c)
DAV:   1    -0.900224856312E+03   -0.90022E+03   -0.15304E-04   848   0.714E-02    0.128E-01
DAV:   2    -0.900224857563E+03   -0.12513E-05   -0.26517E-05   800   0.305E-02    0.107E-01
DAV:   3    -0.900224859431E+03   -0.18685E-05   -0.18843E-05   800   0.147E-02
   1 F= -.90022486E+03 E0= -.90022486E+03  d E =-.177023E-11  mag=     7.0000

  free  energy   TOTEN  =      -900.22485943 eV
  energy  without entropy=     -900.22485943  energy(sigma->0) =     -900.22485943
```

It has 1 hole more than the nominal charges would give. It started from PET-OMat's structure, with the bonds round one or two ions bent to hold the extra charge, slightly shaken. In 17 steps F fell by 0.70 eV, E0 ended at −900.2249 eV, and the largest force ended at 0.203 eV/Å. The cell's moment is 7.00 μB, against 6.00 without the defect. The relaxation and the second sampling of k took 118 min of wall time on 16 CPU cores.

Its atoms are O 1, F 2 to 72, Ti 73 to 84, Co 85 to 86, Sb 87 to 88, Yb 89 to 90 and Au 91 to 92. These are the relaxed atoms nearest to the defect, and any others that moved far, with the moments that VASP found in their spheres.

| Atom | From the defect (Å) | Offset x, y, z (Å) | Moved (Å) | Moment (μB) |
|---|---|---|---|---|
| O1 (the defect's) | 0.00 | 0.00 0.00 0.00 | 0.16 | 0.00 |
| Ti75 | 1.80 | −1.51 −0.01 0.98 | 0.20 | 0.01 |
| Au91 | 1.91 | 0.69 0.11 −1.77 | 0.14 | 0.00 |
| F29 | 2.57 | 1.32 1.88 −1.14 | 0.15 | 0.00 |
| F32 | 2.60 | −2.51 −0.52 −0.46 | 0.08 | 0.00 |
| F26 | 2.67 | −0.55 0.32 2.60 | 0.09 | 0.02 |
| F2 | 2.73 | −1.84 1.91 0.67 | 0.05 | 0.00 |
| F14 | 2.74 | −0.07 −1.65 −2.19 | 0.13 | 0.00 |
| F28 | 2.83 | −1.44 −1.88 1.54 | 0.09 | 0.00 |
| F68 | 2.92 | 2.84 −0.52 −0.44 | 0.14 | 0.00 |
| F59 | 2.94 | 2.04 0.13 2.11 | 0.05 | 0.01 |
| F35 | 3.06 | 0.79 −2.94 0.28 | 0.06 | 0.00 |
| F7 | 3.20 | −1.50 2.06 −1.93 | 0.07 | 0.00 |
| F19 | 3.72 | 0.68 −2.25 2.89 | 0.08 | 0.01 |

VASP's levels round the last filled one were these, in eV.

```
 spin component 1
 k-point     1 :       0.2300   -0.2300   -0.2080
  band No.  band energies     occupation
    359      -2.2127      1.00000
    360      -2.0547      1.00000
    361      -1.9834      1.00000
    362      -1.7513      1.00000
    363      -1.5546      1.00000
    364      -1.3378      1.00000
    365       0.3353      0.00000
    366       0.3627      0.00000
    367       1.4802      0.00000
    368       1.7256      0.00000
    369       1.8569      0.00000
    370       1.8721      0.00000
 spin component 2
 k-point     1 :       0.2300   -0.2300   -0.2080
  band No.  band energies     occupation
    352      -1.5849      1.00000
    353      -1.4424      1.00000
    354      -1.4003      1.00000
    355      -1.3430      1.00000
    356      -1.3022      1.00000
    357      -1.1805      1.00000
    358       0.3469      0.00000
    359       1.4780      0.00000
    360       1.5832      0.00000
    361       1.5971      0.00000
    362       1.7185      0.00000
    363       1.8521      0.00000
```

The mean potential at the atoms differs from the perfect cell's so that +0.011 eV is added to each, and the perfect cell's highest filled level, −1.241 eV, is taken away. The shares are from VASP's projections on the atoms.

| Spin | Band | Level (eV) | Filling | Atoms spanned | Largest shares |
|---|---|---|---|---|---|
| up | 364 | −0.09 | 1.00 | 2.1 | Au92 68%, F32 9%, O1 6% |
| up | 365 | 1.59 | 0.00 | 4.8 | Au92 38%, Au91 23%, O1 6% |
| down | 357 | 0.07 | 1.00 | 3 | Au92 56%, F49 8%, F65 8% |
| down | 358 | 1.60 | 0.00 | 3.4 | Au91 51%, O1 13%, F14 8% |

E_defect − E_perfect = −900.2249 − (−899.5265) = −0.698 eV.

With the second sampling of k the same atoms gave this.

```
   1 F= -.90017797E+03 E0= -.90017797E+03  d E =-.549474E-23  mag=     7.0000
```

There the difference is −900.1780 − (−899.4928) = −0.685 eV. The error bar is √(0.013² + 0.009²), which is rounded to 0.02 eV.

Against the pure elements, with E_F = 0, E_f = −0.698 + (−2.857) − (−5.676) = 2.12 ± 0.02 eV. It becomes 2.12 + (−1.46) − (−0.37) = 1.03 eV when fixed by the rival phases.

##### Charge −1

VASP printed this energy after each step of the relaxation, in eV, and then these last iterations.

```
   1 F= -.89926870E+03 E0= -.89926624E+03  d E =-.491182E-02  mag=     6.1586
   1 F= -.89972944E+03 E0= -.89972944E+03  d E =-.899729E+03  mag=     6.0000
   2 F= -.90007049E+03 E0= -.90007049E+03  d E =-.900070E+03  mag=     6.0000
   3 F= -.90014438E+03 E0= -.90014438E+03  d E =-.900144E+03  mag=     6.0000
   4 F= -.90019618E+03 E0= -.90019618E+03  d E =-.900196E+03  mag=     6.0000
   5 F= -.90017691E+03 E0= -.90017691E+03  d E =-.900177E+03  mag=     6.0000
   6 F= -.90018722E+03 E0= -.90018722E+03  d E =-.900187E+03  mag=     6.0000
   7 F= -.90016867E+03 E0= -.90016867E+03  d E =-.900169E+03  mag=     6.0000
   8 F= -.90019290E+03 E0= -.90019290E+03  d E =-.900193E+03  mag=     6.0000
   9 F= -.89978908E+03 E0= -.89978908E+03  d E =-.899789E+03  mag=     6.0000
  10 F= -.90019805E+03 E0= -.90019805E+03  d E =-.900198E+03  mag=     6.0000
  11 F= -.90019124E+03 E0= -.90019124E+03  d E =-.900191E+03  mag=     6.0000
  12 F= -.90003696E+03 E0= -.90003696E+03  d E =-.900037E+03  mag=     6.0000
   1 F= -.90021898E+03 E0= -.90021898E+03  d E =-.244420E-55  mag=     6.0000
   1 F= -.90000769E+03 E0= -.90000769E+03  d E =-.499404E-44  mag=     6.0000
   1 F= -.90020893E+03 E0= -.90020893E+03  d E =-.306457E-49  mag=     6.0000
   1 F= -.90022324E+03 E0= -.90022324E+03  d E =-.184205E-50  mag=     6.0000
   1 F= -.90014032E+03 E0= -.90014032E+03  d E =-.100162E-15  mag=     6.0000
   1 F= -.90024538E+03 E0= -.90024538E+03  d E =-.412861E-53  mag=     6.0000

       N       E                     dE             d eps       ncg     rms          rms(c)
DAV:   1    -0.900245305071E+03   -0.90025E+03   -0.22804E-03   992   0.172E-01    0.233E-01
DAV:   2    -0.900245354029E+03   -0.48958E-04   -0.45831E-04   872   0.114E-01    0.309E-01
DAV:   3    -0.900245377921E+03   -0.23892E-04   -0.23764E-04   824   0.679E-02
   1 F= -.90024538E+03 E0= -.90024538E+03  d E =-.412861E-53  mag=     6.0000

  free  energy   TOTEN  =      -900.24537792 eV
  energy  without entropy=     -900.24537792  energy(sigma->0) =     -900.24537792
```

At this charge every ion could keep its nominal one. It started from the perfect crystal's positions, slightly shaken. In 19 steps F fell by 0.98 eV, E0 ended at −900.2454 eV, and the largest force ended at 0.139 eV/Å. The cell's moment is 6.00 μB, against 6.00 without the defect. The relaxation and the second sampling of k took 303 min of wall time on 16 CPU cores.

Its atoms are O 1, F 2 to 72, Ti 73 to 84, Co 85 to 86, Sb 87 to 88, Yb 89 to 90 and Au 91 to 92. These are the relaxed atoms nearest to the defect, and any others that moved far, with the moments that VASP found in their spheres.

| Atom | From the defect (Å) | Offset x, y, z (Å) | Moved (Å) | Moment (μB) |
|---|---|---|---|---|
| O1 (the defect's) | 0.00 | 0.00 0.00 0.00 | 0.11 | −0.13 |
| Ti75 | 1.73 | −1.45 −0.01 0.94 | 0.19 | −0.03 |
| Au91 | 2.00 | 0.72 0.13 −1.86 | 0.11 | −0.62 |
| F32 | 2.61 | −2.51 −0.50 −0.47 | 0.10 | 0.00 |
| F26 | 2.70 | −0.55 0.32 2.63 | 0.05 | 0.02 |
| F2 | 2.72 | −1.79 1.94 0.65 | 0.05 | 0.00 |
| F29 | 2.72 | 1.39 2.07 −1.08 | 0.06 | −0.06 |
| F28 | 2.82 | −1.43 −1.90 1.53 | 0.07 | 0.00 |
| F14 | 2.87 | −0.20 −1.77 −2.26 | 0.12 | −0.07 |
| F68 | 2.93 | 2.86 −0.46 −0.46 | 0.08 | 0.00 |
| F59 | 2.95 | 2.07 0.18 2.09 | 0.02 | 0.01 |
| F35 | 3.04 | 0.82 −2.92 0.22 | 0.04 | 0.00 |
| F7 | 3.22 | −1.43 2.10 −1.97 | 0.06 | 0.00 |
| F19 | 3.69 | 0.71 −2.24 2.85 | 0.06 | 0.01 |

VASP's levels round the last filled one were these, in eV.

```
 spin component 1
 k-point     1 :       0.2300   -0.2300   -0.2080
  band No.  band energies     occupation
    359      -2.0083      1.00000
    360      -1.7738      1.00000
    361      -1.3906      1.00000
    362      -1.2801      1.00000
    363      -1.1699      1.00000
    364      -0.9059      1.00000
    365       0.2638      0.00000
    366       0.9710      0.00000
    367       1.6386      0.00000
    368       1.7979      0.00000
    369       1.8785      0.00000
    370       1.9082      0.00000
 spin component 2
 k-point     1 :       0.2300   -0.2300   -0.2080
  band No.  band energies     occupation
    353      -1.3240      1.00000
    354      -1.2765      1.00000
    355      -1.2533      1.00000
    356      -1.1713      1.00000
    357      -1.0696      1.00000
    358      -0.3115      1.00000
    359       1.5919      0.00000
    360       1.6198      0.00000
    361       1.6323      0.00000
    362       1.7887      0.00000
    363       1.8736      0.00000
    364       1.9034      0.00000
```

The mean potential at the atoms differs from the perfect cell's so that −0.040 eV is added to each, and the perfect cell's highest filled level, −1.241 eV, is taken away. The shares are from VASP's projections on the atoms.

| Spin | Band | Level (eV) | Filling | Atoms spanned | Largest shares |
|---|---|---|---|---|---|
| up | 364 | 0.30 | 1.00 | 3.2 | Au91 43%, O1 34%, Ti75 8% |
| up | 365 | 1.47 | 0.00 | 2 | Au92 69%, F54 6%, F49 5% |
| down | 357 | 0.13 | 1.00 | 4.3 | O1 32%, Au91 32%, Co85 11% |
| down | 358 | 0.89 | 1.00 | 3 | Au91 54%, O1 15%, F14 7% |
| down | 359 | 2.79 | 0.00 | 1.1 | Yb89 96% |

VASP's potentials at the atoms were these, in eV.

```
       1 -77.9285       2 -83.9595       3 -83.4998       4 -83.5952       5 -83.1030
       6 -83.6224       7 -83.3251       8 -83.6646       9 -82.8322      10 -82.7645
      11 -82.6774      12 -83.6790      13 -82.8481      14 -83.3014      15 -83.5421
      16 -83.0522      17 -83.1930      18 -83.6619      19 -83.7005      20 -83.6918
      21 -83.2060      22 -83.5361      23 -82.3272      24 -83.6513      25 -83.5620
      26 -82.9143      27 -83.5095      28 -83.9101      29 -83.8064      30 -83.2832
      31 -83.8152      32 -82.5494      33 -83.7067      34 -83.3239      35 -83.1198
      36 -83.1685      37 -84.3418      38 -83.5851      39 -83.6634      40 -83.3146
      41 -83.6313      42 -83.3912      43 -83.7146      44 -82.7976      45 -82.7860
      46 -82.6551      47 -83.6187      48 -82.8493      49 -83.5580      50 -83.6212
      51 -83.1653      52 -83.2557      53 -83.6574      54 -83.8182      55 -83.7873
      56 -83.9107      57 -83.2421      58 -83.5890      59 -83.8588      60 -83.7483
      61 -83.7514      62 -83.5347      63 -83.5887      64 -84.2356      65 -83.8746
      66 -83.3192      67 -83.7937      68 -83.4859      69 -83.7103      70 -83.4067
      71 -83.2337      72 -83.1773      73 -63.1228      74 -63.0476      75 -62.0801
      76 -63.3281      77 -63.3334      78 -63.4774      79 -63.1545      80 -63.1006
      81 -63.6222      82 -63.4527      83 -63.4433      84 -63.5452      85 -92.6841
      86 -92.8874      87 -98.5392      88 -98.5526      89 -45.0514      90 -45.0182
      91 -77.7982      92 -78.2215
```

The point-charge model gives +0.245 eV for the images. Beyond 5.19 Å the 50 far atoms' potentials differ from the model's by −0.044 V, with a scatter of 0.070 V. So E_corr = 0.245 − (−1)(−0.044) = +0.200 eV.

E_defect − E_perfect = −900.2454 − (−899.5265) = −0.719 eV.

With the second sampling of k the same atoms gave this.

```
   1 F= -.90021174E+03 E0= -.90021174E+03  d E =-.388972E-12  mag=     6.0000
```

There the difference is −900.2117 − (−899.4928) = −0.719 eV. The error bar is √(0.000² + 0.070² + 0.026²), which is rounded to 0.08 eV.

Against the pure elements, with E_F = 0, E_f = −0.719 + (0.200) + (−2.857) − (−5.676) + (−1)(−1.231) = 3.53 ± 0.08 eV. It becomes 3.53 + (−1.46) − (−0.37) = 2.44 eV when fixed by the rival phases.

##### Its transition levels

Its lowest states cross where E_F = (2.12 − (1.78))/1 = 0.34 eV, from +1 to 0 and E_F = (3.53 − (2.12))/1 = 1.41 eV, from 0 to −1.

#### The Ge-on-Co substitute, on site Co1

##### Charge +1

VASP printed this energy after each step of the relaxation, in eV, and then these last iterations.

```
   1 F= -.89936552E+03 E0= -.89936552E+03  d E =-.125226E-17  mag=     4.0000
   1 F= -.89980921E+03 E0= -.89980725E+03  d E =-.899809E+03  mag=     4.0000
   2 F= -.89955754E+03 E0= -.89955409E+03  d E =-.899558E+03  mag=     4.0000
   3 F= -.90021546E+03 E0= -.90021256E+03  d E =-.900215E+03  mag=     4.0000
   4 F= -.90085773E+03 E0= -.90085507E+03  d E =-.900858E+03  mag=     4.0000
   5 F= -.89932372E+03 E0= -.89931985E+03  d E =-.899324E+03  mag=     4.0000
   6 F= -.90120871E+03 E0= -.90120554E+03  d E =-.901209E+03  mag=     4.0000
   7 F= -.90072885E+03 E0= -.90072490E+03  d E =-.900729E+03  mag=     4.0000
   8 F= -.90126096E+03 E0= -.90125756E+03  d E =-.901261E+03  mag=     4.0000
   9 F= -.90091180E+03 E0= -.90090799E+03  d E =-.900912E+03  mag=     4.0000
  10 F= -.90136954E+03 E0= -.90136614E+03  d E =-.901370E+03  mag=     4.0000
  11 F= -.90132433E+03 E0= -.90132118E+03  d E =-.901324E+03  mag=     4.0000
  12 F= -.90140032E+03 E0= -.90139692E+03  d E =-.901400E+03  mag=     4.0000
  13 F= -.90143120E+03 E0= -.90142816E+03  d E =-.901431E+03  mag=     4.0000
  14 F= -.90147422E+03 E0= -.90147113E+03  d E =-.901474E+03  mag=     4.0000
  15 F= -.90056787E+03 E0= -.90056463E+03  d E =-.900568E+03  mag=     4.0000
  16 F= -.90147330E+03 E0= -.90147005E+03  d E =-.901473E+03  mag=     4.0000
  17 F= -.90149314E+03 E0= -.90148971E+03  d E =-.901493E+03  mag=     4.0000
  18 F= -.90144896E+03 E0= -.90144551E+03  d E =-.901449E+03  mag=     4.0000
  19 F= -.90151506E+03 E0= -.90151164E+03  d E =-.901515E+03  mag=     4.0000
  20 F= -.90152341E+03 E0= -.90152012E+03  d E =-.901523E+03  mag=     4.0000
  21 F= -.90148320E+03 E0= -.90147990E+03  d E =-.901483E+03  mag=     4.0000
  22 F= -.90047136E+03 E0= -.90046793E+03  d E =-.900471E+03  mag=     4.0000
  23 F= -.90139566E+03 E0= -.90139211E+03  d E =-.901396E+03  mag=     4.0000
  24 F= -.90151782E+03 E0= -.90151429E+03  d E =-.901518E+03  mag=     4.0000
  25 F= -.90134950E+03 E0= -.90134577E+03  d E =-.901350E+03  mag=     4.0000
  26 F= -.90152853E+03 E0= -.90152497E+03  d E =-.901529E+03  mag=     4.0000
  27 F= -.90149861E+03 E0= -.90149515E+03  d E =-.901499E+03  mag=     4.0000
   1 F= -.90152970E+03 E0= -.90152918E+03  d E =-.102182E-02  mag=     4.0000
   1 F= -.90155451E+03 E0= -.90155394E+03  d E =-.113621E-02  mag=     4.0000
   1 F= -.90157137E+03 E0= -.90157084E+03  d E =-.105491E-02  mag=     4.0000
   1 F= -.90158708E+03 E0= -.90158646E+03  d E =-.124245E-02  mag=     4.0000
   1 F= -.90159142E+03 E0= -.90159093E+03  d E =-.985947E-03  mag=     4.0000

       N       E                     dE             d eps       ncg     rms          rms(c)
...
DAV:   5    -0.901597316022E+03   -0.10359E-01   -0.14262E-02  1072   0.220E-01    0.500E+00
DAV:   6    -0.901588714304E+03    0.86017E-02   -0.14578E-02  1040   0.228E-01    0.454E+00
DAV:   7    -0.901594862388E+03   -0.61481E-02   -0.15243E-02  1048   0.224E-01    0.495E+00
DAV:   8    -0.901590287270E+03    0.45751E-02   -0.15074E-02  1040   0.228E-01    0.464E+00
DAV:   9    -0.901593397860E+03   -0.31106E-02   -0.15279E-02  1048   0.224E-01    0.489E+00
DAV:  10    -0.901591418447E+03    0.19794E-02   -0.15100E-02  1040   0.225E-01
   1 F= -.90159142E+03 E0= -.90159093E+03  d E =-.985947E-03  mag=     4.0000

  free  energy   TOTEN  =      -901.59141845 eV
  energy  without entropy=     -901.59043250  energy(sigma->0) =     -901.59092547
```

At this charge every ion could keep its nominal one. It started from the perfect crystal's positions, slightly shaken. In 33 steps F fell by 2.23 eV, E0 ended at −901.5909 eV, and the largest force ended at 0.398 eV/Å. The cell's moment is 4.00 μB, against 6.00 without the defect. The relaxation and the second sampling of k took 428 min of wall time on 16 CPU cores.

Its atoms are F 1 to 72, Ti 73 to 84, Co 85, Ge 86, Sb 87 to 88, Yb 89 to 90 and Au 91 to 92. These are the relaxed atoms nearest to the defect, and any others that moved far, with the moments that VASP found in their spheres.

| Atom | From the defect (Å) | Offset x, y, z (Å) | Moved (Å) | Moment (μB) |
|---|---|---|---|---|
| Ge86 (the defect's) | 0.00 | 0.00 0.00 0.00 | 0.09 | 0.00 |
| F62 | 1.79 | −1.45 0.66 −0.82 | 0.33 | 0.00 |
| F22 | 1.80 | 0.54 1.52 0.78 | 0.28 | 0.00 |
| F23 | 1.81 | 0.99 0.41 −1.46 | 0.22 | 0.00 |
| F47 | 1.83 | −0.95 −0.45 1.50 | 0.22 | 0.00 |
| F55 | 1.85 | −0.36 −1.67 −0.71 | 0.20 | 0.00 |
| F7 | 1.86 | 1.51 −0.80 0.74 | 0.16 | 0.00 |
| F72 | 3.17 | −1.89 2.17 1.33 | 0.19 | 0.00 |
| F54 | 3.50 | −0.95 0.36 −3.35 | 0.26 | −0.03 |
| F64 | 3.55 | −2.50 −1.39 −2.10 | 0.10 | 0.00 |
| F43 | 3.63 | −3.46 −0.80 0.75 | 0.13 | 0.01 |
| F10 | 3.71 | 0.84 −1.94 3.05 | 0.25 | 0.00 |
| F28 | 3.71 | 2.72 −1.44 −2.07 | 0.10 | 0.00 |
| Ti75 | 3.78 | 2.69 0.42 −2.62 | 0.11 | 0.01 |
| F45 | 3.85 | −2.06 −2.81 1.64 | 0.31 | 0.00 |
| F21 | 3.97 | 0.34 −3.80 1.12 | 0.32 | 0.00 |
| F30 | 5.92 | 1.79 −4.60 3.26 | 0.32 | 0.00 |
| Au91 | 7.55 | 4.78 0.70 −5.80 | 0.23 | −0.07 |

VASP's levels round the last filled one were these, in eV.

```
 spin component 1
 k-point     1 :       0.2300   -0.2300   -0.2080
  band No.  band energies     occupation
    355      -1.2799      1.00000
    356      -1.2502      1.00000
    357      -1.0866      1.00000
    358      -1.0269      1.00000
    359      -0.9916      1.00000
    360       0.0330      0.98638
    361       0.0955      0.01362
    362       1.4575      0.00000
    363       1.6172      0.00000
    364       1.6872      0.00000
    365       1.7296      0.00000
    366       1.7947      0.00000
 spin component 2
 k-point     1 :       0.2300   -0.2300   -0.2080
  band No.  band energies     occupation
    351      -1.4239      1.00000
    352      -1.2849      1.00000
    353      -1.2456      1.00000
    354      -1.1684      1.00000
    355      -0.7487      1.00000
    356      -0.7297      1.00000
    357       1.4563      0.00000
    358       1.6136      0.00000
    359       1.6577      0.00000
    360       1.6839      0.00000
    361       1.7088      0.00000
    362       1.7381      0.00000
```

The mean potential at the atoms differs from the perfect cell's so that +0.038 eV is added to each, and the perfect cell's highest filled level, −1.241 eV, is taken away. The shares are from VASP's projections on the atoms.

| Spin | Band | Level (eV) | Filling | Atoms spanned | Largest shares |
|---|---|---|---|---|---|
| up | 357 | 0.19 | 1.00 | 1.4 | Au91 86%, Au92 3% |
| up | 358 | 0.25 | 1.00 | 1.8 | Au92 74%, Au91 14% |
| up | 359 | 0.29 | 1.00 | 1.7 | Au91 75%, Au92 11%, F30 3% |
| up | 360 | 1.31 | 0.99 | 1.8 | Au91 74%, F13 5%, Au92 4% |
| up | 361 | 1.37 | 0.01 | 1.8 | Au92 74%, F49 5%, Au91 4% |
| down | 354 | 0.11 | 1.00 | 1.5 | Au91 81%, F30 4%, F13 3% |
| down | 355 | 0.53 | 1.00 | 3.4 | Au91 47%, Au92 27%, F13 4% |
| down | 356 | 0.55 | 1.00 | 3.5 | Au92 46%, Au91 27%, F49 4% |
| down | 357 | 2.73 | 0.00 | 2.5 | Ti83 54%, Ti81 33%, F61 3% |

But the nominal charges don't describe this state. The highest filled orbital is led by Au91, where an electron's potential energy has changed by +1.5 eV, so that ion has been reduced.

VASP's potentials at the atoms were these, in eV.

```
       1 -84.3150       2 -83.2856       3 -83.4386       4 -82.8987       5 -83.4853
       6 -83.2912       7 -84.9670       8 -83.2245       9 -83.1487      10 -83.0605
      11 -83.9554      12 -83.2385      13 -83.1554      14 -83.4574      15 -82.9582
      16 -83.2352      17 -83.1319      18 -84.0891      19 -83.6989      20 -83.7505
      21 -82.9304      22 -84.4648      23 -84.7318      24 -83.5403      25 -83.5493
      26 -83.5396      27 -83.3443      28 -84.0659      29 -83.5902      30 -83.0522
      31 -83.6419      32 -83.4551      33 -83.9596      34 -83.2582      35 -83.0218
      36 -83.1886      37 -84.3018      38 -83.2698      39 -83.3986      40 -82.9152
      41 -83.3487      42 -83.1559      43 -83.9918      44 -83.0838      45 -83.2038
      46 -83.0424      47 -84.9657      48 -83.2231      49 -83.2061      50 -84.0943
      51 -82.9535      52 -82.9311      53 -83.1096      54 -83.8324      55 -84.8516
      56 -83.8104      57 -82.9218      58 -83.3117      59 -83.9055      60 -83.3402
      61 -83.8494      62 -84.4888      63 -83.3490      64 -84.4522      65 -83.7578
      66 -83.1542      67 -83.5741      68 -84.0640      69 -83.4526      70 -83.6378
      71 -83.2972      72 -82.9617      73 -62.7836      74 -63.2255      75 -63.6839
      76 -63.1651      77 -63.3070      78 -63.4688      79 -62.7789      80 -62.8189
      81 -63.7481      82 -63.1539      83 -63.8117      84 -63.3782      85 -93.0255
      86 -42.2884      87 -98.9855      88 -98.9660      89 -44.9257      90 -44.9838
      91 -76.7738      92 -76.8830
```

The point-charge model gives +0.245 eV for the images. Beyond 5.19 Å the 48 far atoms' potentials differ from the model's by −0.073 V, with a scatter of 0.337 V. So E_corr = 0.245 − (+1)(−0.073) = +0.317 eV.

E_defect − E_perfect = −901.5909 − (−899.5265) = −2.064 eV.

With the second sampling of k the same atoms gave this.

```
   1 F= -.90154819E+03 E0= -.90154749E+03  d E =-.140937E-02  mag=     4.0000
```

There the difference is −901.5475 − (−899.4928) = −2.055 eV. The error bar is √(0.010² + 0.337² + 0.037²), which is rounded to 0.34 eV.

Against the pure elements, with E_F = 0, E_f = −2.064 + (0.317) + (−10.091) − (−13.785) + (+1)(−1.231) = 0.72 ± 0.34 eV. It becomes 0.72 + (−6.40) − (−6.40) = 0.72 eV when fixed by the rival phases.

##### Charge 0

VASP printed this energy after each step of the relaxation, in eV, and then these last iterations.

```
   1 F= -.89899412E+03 E0= -.89899412E+03  d E =-.178280E-40  mag=     3.0000
   1 F= -.89966614E+03 E0= -.89966614E+03  d E =-.899666E+03  mag=     3.0000
   2 F= -.89999996E+03 E0= -.89999996E+03  d E =-.900000E+03  mag=     3.0000
   3 F= -.90008864E+03 E0= -.90008864E+03  d E =-.900089E+03  mag=     3.0000
   4 F= -.90015204E+03 E0= -.90015204E+03  d E =-.900152E+03  mag=     3.0000
   5 F= -.90014869E+03 E0= -.90014869E+03  d E =-.900149E+03  mag=     3.0000
   6 F= -.90014653E+03 E0= -.90014653E+03  d E =-.900147E+03  mag=     3.0000
   7 F= -.90016052E+03 E0= -.90016052E+03  d E =-.900161E+03  mag=     3.0000
   8 F= -.89965716E+03 E0= -.89965716E+03  d E =-.899657E+03  mag=     3.0000
   9 F= -.90015440E+03 E0= -.90015440E+03  d E =-.900154E+03  mag=     3.0000
  10 F= -.90017016E+03 E0= -.90017016E+03  d E =-.900170E+03  mag=     3.0000
  11 F= -.89987597E+03 E0= -.89987597E+03  d E =-.899876E+03  mag=     3.0000
  12 F= -.90015312E+03 E0= -.90015312E+03  d E =-.900153E+03  mag=     3.0000
  13 F= -.90017580E+03 E0= -.90017580E+03  d E =-.900176E+03  mag=     3.0000
  14 F= -.90011181E+03 E0= -.90011181E+03  d E =-.900112E+03  mag=     3.0000
  15 F= -.90017581E+03 E0= -.90017581E+03  d E =-.900176E+03  mag=     3.0000
  16 F= -.90017544E+03 E0= -.90017544E+03  d E =-.900175E+03  mag=     3.0000
  17 F= -.90014641E+03 E0= -.90014641E+03  d E =-.900146E+03  mag=     3.0000
   1 F= -.90017716E+03 E0= -.90017716E+03  d E =-.116023E-12  mag=     3.0000
   1 F= -.90014477E+03 E0= -.90014477E+03  d E =-.141723E-16  mag=     3.0000
   1 F= -.90017785E+03 E0= -.90017785E+03  d E =-.226608E-15  mag=     3.0000

       N       E                     dE             d eps       ncg     rms          rms(c)
DAV:   1    -0.900177786472E+03   -0.90018E+03   -0.51790E-03  1024   0.455E-01    0.251E-01
DAV:   2    -0.900177837619E+03   -0.51147E-04   -0.54709E-04   864   0.924E-02    0.253E-01
DAV:   3    -0.900177854733E+03   -0.17114E-04   -0.15373E-04   800   0.731E-02
   1 F= -.90017785E+03 E0= -.90017785E+03  d E =-.226608E-15  mag=     3.0000

  free  energy   TOTEN  =      -900.17785473 eV
  energy  without entropy=     -900.17785473  energy(sigma->0) =     -900.17785473
```

It has 1 electron more than the nominal charges would give. It started from PET-OMat's structure, with the bonds round one or two ions bent to hold the extra charge, slightly shaken. In 21 steps F fell by 1.18 eV, E0 ended at −900.1779 eV, and the largest force ended at 0.193 eV/Å. The cell's moment is 3.00 μB, against 6.00 without the defect. The relaxation and the second sampling of k took 200 min of wall time on 16 CPU cores.

Its atoms are F 1 to 72, Ti 73 to 84, Co 85, Ge 86, Sb 87 to 88, Yb 89 to 90 and Au 91 to 92. These are the relaxed atoms nearest to the defect, and any others that moved far, with the moments that VASP found in their spheres.

| Atom | From the defect (Å) | Offset x, y, z (Å) | Moved (Å) | Moment (μB) |
|---|---|---|---|---|
| Ge86 (the defect's) | 0.00 | 0.00 0.00 0.00 | 0.16 | 0.00 |
| F22 | 2.01 | 0.78 1.66 0.83 | 0.12 | 0.00 |
| F7 | 2.10 | 1.80 −0.80 0.75 | 0.11 | 0.00 |
| F23 | 2.18 | 1.27 0.52 −1.70 | 0.14 | 0.00 |
| F47 | 2.19 | −0.92 −0.78 1.83 | 0.35 | 0.00 |
| F62 | 2.31 | −1.49 1.06 −1.41 | 0.50 | 0.00 |
| F55 | 2.49 | 0.12 −2.27 −1.01 | 0.44 | 0.00 |
| F72 | 2.93 | −1.83 2.00 1.11 | 0.10 | 0.00 |
| F64 | 3.30 | −2.03 −1.47 −2.15 | 0.34 | 0.00 |
| F43 | 3.52 | −3.32 −0.85 0.76 | 0.13 | 0.02 |
| F4 | 3.70 | −0.11 1.12 3.53 | 0.05 | 0.00 |
| Ti81 | 3.73 | −2.44 0.29 −2.80 | 0.04 | 0.01 |
| F10 | 3.77 | 1.03 −1.89 3.10 | 0.09 | 0.00 |
| Ti74 | 3.83 | 1.98 3.12 1.00 | 0.09 | 0.00 |

VASP's levels round the last filled one were these, in eV.

```
 spin component 1
 k-point     1 :       0.2300   -0.2300   -0.2080
  band No.  band energies     occupation
    355      -2.2261      1.00000
    356      -1.9024      1.00000
    357      -1.8136      1.00000
    358      -1.2866      1.00000
    359      -1.1622      1.00000
    360      -1.1234      1.00000
    361       1.6363      0.00000
    362       1.6701      0.00000
    363       1.7005      0.00000
    364       1.7165      0.00000
    365       1.7963      0.00000
    366       1.8797      0.00000
 spin component 2
 k-point     1 :       0.2300   -0.2300   -0.2080
  band No.  band energies     occupation
    352      -1.9787      1.00000
    353      -1.5832      1.00000
    354      -1.5287      1.00000
    355      -1.4903      1.00000
    356      -1.4717      1.00000
    357      -1.1381      1.00000
    358       0.2544      0.00000
    359       0.3731      0.00000
    360       1.6458      0.00000
    361       1.7119      0.00000
    362       1.8012      0.00000
    363       1.8922      0.00000
```

The mean potential at the atoms differs from the perfect cell's so that −0.011 eV is added to each, and the perfect cell's highest filled level, −1.241 eV, is taken away. The shares are from VASP's projections on the atoms.

| Spin | Band | Level (eV) | Filling | Atoms spanned | Largest shares |
|---|---|---|---|---|---|
| up | 360 | 0.11 | 1.00 | 6 | Ge86 36%, F62 9%, F47 9% |
| up | 361 | 2.87 | 0.00 | 3.1 | Ti75 49%, Ti78 26%, Yb90 10% |
| down | 357 | 0.09 | 1.00 | 4.9 | Ge86 41%, F62 10%, F47 10% |
| down | 358 | 1.48 | 0.00 | 2.1 | Au91 69%, F18 6%, F13 6% |

E_defect − E_perfect = −900.1779 − (−899.5265) = −0.651 eV.

With the second sampling of k the same atoms gave this.

```
   1 F= -.90016705E+03 E0= -.90016705E+03  d E =-.181864E-38  mag=     3.0000
```

There the difference is −900.1671 − (−899.4928) = −0.674 eV. The error bar is √(0.023² + 0.005²), which is rounded to 0.03 eV.

Against the pure elements, with E_F = 0, E_f = −0.651 + (−10.091) − (−13.785) = 3.04 ± 0.03 eV. It becomes 3.04 + (−6.40) − (−6.40) = 3.04 eV when fixed by the rival phases.

##### Its transition levels

Of these states, that at +1 is lowest for every Fermi level in the gap. This leaves out charge −1, for which no run reached a usable energy, and which could add a level.

#### The H interstitial, from void 8

##### Charge +1

VASP printed this energy after each step of the relaxation, in eV, and then these last iterations.

```
   1 F= -.90349426E+03 E0= -.90349426E+03  d E =-.218989E-41  mag=     6.0000
   1 F= -.90368961E+03 E0= -.90368961E+03  d E =-.903690E+03  mag=     6.0000
   2 F= -.90383282E+03 E0= -.90383282E+03  d E =-.903833E+03  mag=     6.0000
   3 F= -.90384250E+03 E0= -.90384250E+03  d E =-.903843E+03  mag=     6.0000
   4 F= -.90386249E+03 E0= -.90386249E+03  d E =-.903862E+03  mag=     6.0000
   5 F= -.90382108E+03 E0= -.90382108E+03  d E =-.903821E+03  mag=     6.0000
   6 F= -.90387343E+03 E0= -.90387343E+03  d E =-.903873E+03  mag=     6.0000
   7 F= -.90383645E+03 E0= -.90383645E+03  d E =-.903836E+03  mag=     6.0000
   8 F= -.90388329E+03 E0= -.90388329E+03  d E =-.903883E+03  mag=     6.0000
   9 F= -.90388508E+03 E0= -.90388508E+03  d E =-.903885E+03  mag=     6.0000
  10 F= -.90388419E+03 E0= -.90388419E+03  d E =-.903884E+03  mag=     6.0000
  11 F= -.90381160E+03 E0= -.90381160E+03  d E =-.903812E+03  mag=     6.0000
  12 F= -.90388392E+03 E0= -.90388392E+03  d E =-.903884E+03  mag=     6.0000
  13 F= -.90388682E+03 E0= -.90388682E+03  d E =-.903887E+03  mag=     6.0000
  14 F= -.90389406E+03 E0= -.90389406E+03  d E =-.903894E+03  mag=     6.0000
  15 F= -.90388392E+03 E0= -.90388392E+03  d E =-.903884E+03  mag=     6.0000
  16 F= -.90387044E+03 E0= -.90387044E+03  d E =-.903870E+03  mag=     6.0000
  17 F= -.90385072E+03 E0= -.90385072E+03  d E =-.903851E+03  mag=     6.0000
  18 F= -.90388195E+03 E0= -.90388195E+03  d E =-.903882E+03  mag=     6.0000
  19 F= -.90356869E+03 E0= -.90356869E+03  d E =-.903569E+03  mag=     6.0000
  20 F= -.90387411E+03 E0= -.90387411E+03  d E =-.903874E+03  mag=     6.0000
  21 F= -.90389950E+03 E0= -.90389950E+03  d E =-.903899E+03  mag=     6.0000
   1 F= -.90390113E+03 E0= -.90390113E+03  d E =-.817862E-41  mag=     6.0000
   1 F= -.90373588E+03 E0= -.90373588E+03  d E =-.821684E-45  mag=     6.0000
   1 F= -.90387503E+03 E0= -.90387503E+03  d E =-.260735E-42  mag=     6.0000
   1 F= -.90388244E+03 E0= -.90388244E+03  d E =-.297443E-43  mag=     6.0000
   1 F= -.90385592E+03 E0= -.90385592E+03  d E =-.422526E-49  mag=     6.0000
   1 F= -.90390771E+03 E0= -.90390771E+03  d E =-.899840E-47  mag=     6.0000
   1 F= -.90387297E+03 E0= -.90387297E+03  d E =-.105334E-41  mag=     6.0000
   1 F= -.90390942E+03 E0= -.90390942E+03  d E =-.596031E-44  mag=     6.0000
   1 F= -.90390069E+03 E0= -.90390069E+03  d E =-.121508E-44  mag=     6.0000
   1 F= -.90391379E+03 E0= -.90391379E+03  d E =-.266346E-43  mag=     6.0000

       N       E                     dE             d eps       ncg     rms          rms(c)
DAV:   1    -0.903913736529E+03   -0.90391E+03   -0.40394E-03  1056   0.324E-01    0.383E-01
DAV:   2    -0.903913770798E+03   -0.34268E-04   -0.38944E-04   832   0.839E-02    0.359E-01
DAV:   3    -0.903913785053E+03   -0.14255E-04   -0.13608E-04   800   0.671E-02
   1 F= -.90391379E+03 E0= -.90391379E+03  d E =-.266346E-43  mag=     6.0000

  free  energy   TOTEN  =      -903.91378505 eV
  energy  without entropy=     -903.91378505  energy(sigma->0) =     -903.91378505
```

At this charge every ion could keep its nominal one. It started from PET-OMat's structure, slightly shaken. In 32 steps F fell by 0.42 eV, E0 ended at −903.9138 eV, and the largest force ended at 0.103 eV/Å. The cell's moment is 6.00 μB, against 6.00 without the defect. The relaxation and the second sampling of k took 319 min of wall time on 16 CPU cores.

Its atoms are H 1, F 2 to 73, Ti 74 to 85, Co 86 to 87, Sb 88 to 89, Yb 90 to 91 and Au 92 to 93. These are the relaxed atoms nearest to the defect, and any others that moved far, with the moments that VASP found in their spheres.

| Atom | From the defect (Å) | Offset x, y, z (Å) | Moved (Å) | Moment (μB) |
|---|---|---|---|---|
| H1 (the defect's) | 0.00 | 0.00 0.00 0.00 |  | 0.00 |
| F58 | 1.14 | 0.33 0.32 1.04 | 0.23 | 0.00 |
| F26 | 1.14 | −0.40 −0.28 −1.03 | 1.23 | 0.00 |
| F20 | 2.53 | −0.57 2.32 −0.84 | 0.32 | 0.01 |
| F34 | 2.59 | −1.34 −1.59 1.54 | 0.03 | 0.00 |
| Ti78 | 2.63 | −1.53 1.09 −1.84 | 0.36 | 0.00 |
| Ti80 | 2.66 | 0.23 −0.93 2.48 | 0.13 | −0.01 |
| F42 | 2.68 | 1.25 −2.02 1.24 | 0.05 | 0.00 |
| F10 | 2.93 | −2.13 1.22 1.60 | 0.17 | 0.00 |
| F71 | 3.01 | 2.87 0.30 −0.83 | 0.17 | 0.00 |
| F35 | 3.01 | −2.83 0.63 −0.77 | 0.76 | 0.00 |
| F36 | 3.35 | −0.09 1.05 −3.18 | 0.70 | 0.00 |
| F46 | 3.56 | 2.97 1.20 1.56 | 0.07 | 0.00 |
| F17 | 3.58 | −2.26 −2.68 −0.72 | 0.06 | 0.00 |

VASP's levels round the last filled one were these, in eV.

```
 spin component 1
 k-point     1 :       0.2300   -0.2300   -0.2080
  band No.  band energies     occupation
    359      -2.0553      1.00000
    360      -2.0403      1.00000
    361      -1.9729      1.00000
    362      -1.9402      1.00000
    363      -1.5269      1.00000
    364      -1.4394      1.00000
    365       0.2814      0.00000
    366       0.3525      0.00000
    367       1.6569      0.00000
    368       1.6652      0.00000
    369       1.6774      0.00000
    370       1.8144      0.00000
 spin component 2
 k-point     1 :       0.2300   -0.2300   -0.2080
  band No.  band energies     occupation
    353      -1.4561      1.00000
    354      -1.4400      1.00000
    355      -1.4250      1.00000
    356      -1.3907      1.00000
    357      -1.2275      1.00000
    358      -1.1934      1.00000
    359       1.5567      0.00000
    360       1.6389      0.00000
    361       1.6544      0.00000
    362       1.6744      0.00000
    363       1.6831      0.00000
    364       1.8137      0.00000
```

The mean potential at the atoms differs from the perfect cell's so that +0.006 eV is added to each, and the perfect cell's highest filled level, −1.241 eV, is taken away. The shares are from VASP's projections on the atoms.

| Spin | Band | Level (eV) | Filling | Atoms spanned | Largest shares |
|---|---|---|---|---|---|
| up | 364 | −0.19 | 1.00 | 3 | Au93 48%, Au92 32%, F33 4% |
| up | 365 | 1.53 | 0.00 | 2.2 | Au92 66%, F19 6%, F14 5% |
| down | 358 | 0.05 | 1.00 | 4.2 | Au93 45%, Au92 14%, F50 7% |
| down | 359 | 2.80 | 0.00 | 1.2 | Yb90 93% |

VASP's potentials at the atoms were these, in eV.

```
       1 -40.7635       2 -84.3408       3 -83.4962       4 -83.4639       5 -83.1844
       6 -83.4868       7 -83.3286       8 -83.5235       9 -82.5976      10 -82.6365
      11 -82.4654      12 -83.4550      13 -82.6215      14 -83.4430      15 -83.7485
      16 -83.0861      17 -83.0681      18 -83.8336      19 -83.7421      20 -83.7737
      21 -83.8612      22 -83.0921      23 -83.4691      24 -83.7673      25 -83.5727
      26 -84.2145      27 -83.5176      28 -83.5607      29 -84.3519      30 -83.9090
      31 -83.1463      32 -83.7548      33 -83.3882      34 -83.6708      35 -83.5054
      36 -83.6553      37 -83.0269      38 -84.2554      39 -83.9876      40 -83.7138
      41 -83.2808      42 -83.5861      43 -83.4163      44 -83.4906      45 -82.5624
      46 -82.5374      47 -82.4816      48 -83.4342      49 -82.6677      50 -83.5251
      51 -83.4053      52 -83.1710      53 -83.1411      54 -83.5627      55 -83.7234
      56 -83.5746      57 -83.8988      58 -84.1985      59 -83.4317      60 -83.7090
      61 -83.7904      62 -83.6065      63 -83.4535      64 -83.8645      65 -84.1349
      66 -83.8331      67 -83.6027      68 -83.8704      69 -83.3472      70 -83.5879
      71 -83.2458      72 -83.0301      73 -83.0645      74 -63.0158      75 -62.9704
      76 -63.5902      77 -63.3388      78 -63.6373      79 -63.5228      80 -63.6125
      81 -62.9516      82 -63.5668      83 -63.4819      84 -63.3012      85 -63.6018
      86 -92.8440      87 -92.8233      88 -98.3253      89 -98.3010      90 -45.0561
      91 -44.9717      92 -78.1836      93 -78.1708
```

The point-charge model gives +0.245 eV for the images. Beyond 5.19 Å the 47 far atoms' potentials differ from the model's by +0.055 V, with a scatter of 0.108 V. So E_corr = 0.245 − (+1)(0.055) = +0.190 eV.

E_defect − E_perfect = −903.9138 − (−899.5265) = −4.387 eV.

With the second sampling of k the same atoms gave this.

```
   1 F= -.90387698E+03 E0= -.90387698E+03  d E =-.100716E-44  mag=     6.0000
```

There the difference is −903.8770 − (−899.4928) = −4.384 eV. The error bar is √(0.003² + 0.108² + 0.006²), which is rounded to 0.11 eV.

Against the pure elements, with E_F = 0, E_f = −4.387 + (0.190) − (−3.410) + (+1)(−1.231) = −2.02 ± 0.11 eV. It becomes −2.02 − (−1.81) = −0.21 eV when fixed by the rival phases.

##### Charge −1

VASP printed this energy after each step of the relaxation, in eV, and then these last iterations.

```
   1 F= -.90144192E+03 E0= -.90144093E+03  d E =-.197749E-02  mag=     7.7243
   1 F= -.90295166E+03 E0= -.90295166E+03  d E =-.902952E+03  mag=     8.0000
   2 F= -.90319207E+03 E0= -.90319207E+03  d E =-.903192E+03  mag=     8.0000
   3 F= -.90328693E+03 E0= -.90328693E+03  d E =-.903287E+03  mag=     8.0000
   4 F= -.90334748E+03 E0= -.90334748E+03  d E =-.903347E+03  mag=     8.0000
   5 F= -.90337544E+03 E0= -.90337544E+03  d E =-.903375E+03  mag=     8.0000
   6 F= -.90339577E+03 E0= -.90339577E+03  d E =-.903396E+03  mag=     8.0000
   7 F= -.90339465E+03 E0= -.90339465E+03  d E =-.903395E+03  mag=     8.0000
   8 F= -.90341846E+03 E0= -.90341846E+03  d E =-.903418E+03  mag=     8.0000
   9 F= -.90334837E+03 E0= -.90334837E+03  d E =-.903348E+03  mag=     8.0000
  10 F= -.90343412E+03 E0= -.90343412E+03  d E =-.903434E+03  mag=     8.0000
  11 F= -.90334571E+03 E0= -.90334571E+03  d E =-.903346E+03  mag=     8.0000
  12 F= -.90345101E+03 E0= -.90345101E+03  d E =-.903451E+03  mag=     8.0000
  13 F= -.90342598E+03 E0= -.90342598E+03  d E =-.903426E+03  mag=     8.0000
  14 F= -.90346040E+03 E0= -.90346040E+03  d E =-.903460E+03  mag=     8.0000
  15 F= -.90344886E+03 E0= -.90344886E+03  d E =-.903449E+03  mag=     8.0000
  16 F= -.90347189E+03 E0= -.90347189E+03  d E =-.903472E+03  mag=     8.0000
  17 F= -.90346988E+03 E0= -.90346988E+03  d E =-.903470E+03  mag=     8.0000
  18 F= -.90344009E+03 E0= -.90344009E+03  d E =-.903440E+03  mag=     8.0000
  19 F= -.90347001E+03 E0= -.90347001E+03  d E =-.903470E+03  mag=     8.0000
  20 F= -.90346970E+03 E0= -.90346970E+03  d E =-.903470E+03  mag=     8.0000
  21 F= -.90347923E+03 E0= -.90347923E+03  d E =-.903479E+03  mag=     8.0000
  22 F= -.90346455E+03 E0= -.90346455E+03  d E =-.903465E+03  mag=     8.0000
  23 F= -.90347154E+03 E0= -.90347154E+03  d E =-.903472E+03  mag=     8.0000
  24 F= -.90276643E+03 E0= -.90276643E+03  d E =-.902766E+03  mag=     8.0000
  25 F= -.90346236E+03 E0= -.90346236E+03  d E =-.903462E+03  mag=     8.0000
  26 F= -.90329446E+03 E0= -.90329446E+03  d E =-.903294E+03  mag=     8.0000
  27 F= -.90345416E+03 E0= -.90345416E+03  d E =-.903454E+03  mag=     8.0000
  28 F= -.90345766E+03 E0= -.90345766E+03  d E =-.903458E+03  mag=     8.0000
   1 F= -.90345876E+03 E0= -.90345876E+03  d E =-.466933E-18  mag=     8.0000
   1 F= -.90348077E+03 E0= -.90348077E+03  d E =-.139073E-20  mag=     8.0000

       N       E                     dE             d eps       ncg     rms          rms(c)
DAV:   1    -0.903480715632E+03   -0.90348E+03   -0.38957E-03  1080   0.184E-01    0.173E-01
DAV:   2    -0.903480754642E+03   -0.39010E-04   -0.41705E-04   912   0.101E-01    0.201E-01
DAV:   3    -0.903480768817E+03   -0.14174E-04   -0.13833E-04   808   0.668E-02
   1 F= -.90348077E+03 E0= -.90348077E+03  d E =-.139073E-20  mag=     8.0000

  free  energy   TOTEN  =      -903.48076882 eV
  energy  without entropy=     -903.48076882  energy(sigma->0) =     -903.48076882
```

It has 2 electrons more than the nominal charges would give. It started from PET-OMat's structure, with the bonds round one or two ions bent to hold the extra charge, slightly shaken. In 31 steps F fell by 2.04 eV, E0 ended at −903.4808 eV, and the largest force ended at 0.158 eV/Å. The cell's moment is 8.00 μB, against 6.00 without the defect. The relaxation and the second sampling of k took 225 min of wall time on 16 CPU cores.

Its atoms are H 1, F 2 to 73, Ti 74 to 85, Co 86 to 87, Sb 88 to 89, Yb 90 to 91 and Au 92 to 93. These are the relaxed atoms nearest to the defect, and any others that moved far, with the moments that VASP found in their spheres.

| Atom | From the defect (Å) | Offset x, y, z (Å) | Moved (Å) | Moment (μB) |
|---|---|---|---|---|
| H1 (the defect's) | 0.00 | 0.00 0.00 0.00 |  | 0.00 |
| F26 | 1.14 | −0.38 −0.21 −1.06 | 0.97 | 0.00 |
| F58 | 1.14 | 0.31 0.29 1.06 | 0.46 | 0.00 |
| F20 | 2.55 | −0.72 2.34 −0.68 | 0.28 | 0.01 |
| Ti78 | 2.66 | −1.68 1.14 −1.71 | 0.31 | 0.00 |
| F34 | 2.68 | −1.40 −1.61 1.63 | 0.15 | 0.00 |
| Ti80 | 2.72 | 0.20 −0.93 2.56 | 0.19 | 0.00 |
| F42 | 2.73 | 1.21 −2.08 1.29 | 0.22 | 0.00 |
| F71 | 2.79 | 2.69 0.27 −0.70 | 0.22 | 0.00 |
| F35 | 2.90 | −2.81 0.33 −0.64 | 0.48 | 0.00 |
| F10 | 3.01 | −2.18 1.25 1.66 | 0.31 | 0.00 |
| F36 | 3.32 | −0.31 1.21 −3.08 | 0.53 | 0.00 |
| F46 | 3.60 | 2.95 1.22 1.67 | 0.25 | 0.00 |
| F17 | 3.65 | −2.23 −2.83 −0.56 | 0.24 | 0.00 |
| F67 | 3.78 | 1.76 −0.52 3.31 | 0.39 | 0.00 |
| F47 | 3.79 | 0.78 2.13 3.03 | 0.33 | 0.00 |
| F18 | 3.80 | −0.78 −0.03 3.72 | 0.42 | 0.00 |
| F32 | 4.27 | −0.95 −1.59 −3.85 | 0.34 | 0.00 |
| F31 | 4.78 | −3.42 −0.51 3.30 | 0.40 | 0.00 |
| F22 | 5.06 | −4.92 0.38 1.13 | 0.34 | 0.00 |
| F19 | 5.41 | −1.08 4.16 −3.29 | 0.43 | 0.00 |
| F11 | 5.76 | −4.39 2.14 3.05 | 0.31 | 0.00 |
| F54 | 5.80 | 4.42 −0.02 3.75 | 0.42 | 0.00 |
| Au92 | 6.16 | −2.57 −0.13 5.59 | 0.37 | 0.00 |
| Au93 | 6.24 | 2.81 −0.19 5.57 | 0.26 | 0.00 |

VASP's levels round the last filled one were these, in eV.

```
 spin component 1
 k-point     1 :       0.2300   -0.2300   -0.2080
  band No.  band energies     occupation
    361      -0.2693      1.00000
    362      -0.1936      1.00000
    363      -0.0524      1.00000
    364      -0.0340      1.00000
    365       0.2602      1.00000
    366       0.3567      1.00000
    367       1.5940      0.00000
    368       1.8118      0.00000
    369       1.9017      0.00000
    370       1.9170      0.00000
    371       1.9363      0.00000
    372       1.9817      0.00000
 spin component 2
 k-point     1 :       0.2300   -0.2300   -0.2080
  band No.  band energies     occupation
    353      -0.2694      1.00000
    354      -0.1936      1.00000
    355      -0.0526      1.00000
    356      -0.0340      1.00000
    357       0.2603      1.00000
    358       0.3566      1.00000
    359       1.5639      0.00000
    360       1.5998      0.00000
    361       1.6596      0.00000
    362       1.8162      0.00000
    363       1.9008      0.00000
    364       1.9163      0.00000
```

The mean potential at the atoms differs from the perfect cell's so that −0.082 eV is added to each, and the perfect cell's highest filled level, −1.241 eV, is taken away. The shares are from VASP's projections on the atoms.

| Spin | Band | Level (eV) | Filling | Atoms spanned | Largest shares |
|---|---|---|---|---|---|
| up | 361 | 0.89 | 1.00 | 1.2 | Au92 92% |
| up | 362 | 0.96 | 1.00 | 1.2 | Au93 92% |
| up | 363 | 1.11 | 1.00 | 2 | Au92 66%, Au93 23% |
| up | 364 | 1.12 | 1.00 | 2 | Au93 68%, Au92 22% |
| up | 366 | 1.52 | 1.00 | 1.5 | Au93 81%, F50 3%, Au92 3% |
| up | 367 | 2.75 | 0.00 | 1.4 | Ti78 84%, Ti76 4%, F15 3% |
| down | 353 | 0.89 | 1.00 | 1.2 | Au92 92% |
| down | 354 | 0.96 | 1.00 | 1.2 | Au93 92% |
| down | 355 | 1.11 | 1.00 | 2.1 | Au92 66%, Au93 23% |
| down | 356 | 1.12 | 1.00 | 2 | Au93 67%, Au92 22% |
| down | 358 | 1.52 | 1.00 | 1.5 | Au93 81%, F50 3%, Au92 3% |
| down | 359 | 2.72 | 0.00 | 2.5 | Yb90 52%, Ti78 35%, Yb91 4% |

An extra carrier sits on Au93, 6.2 Å away, so this state is a polaron at a distance from the defect, and a nearer ion might bind it more strongly.

VASP's potentials at the atoms were these, in eV.

```
       1 -40.8394       2 -84.3033       3 -83.4660       4 -83.4064       5 -82.8250
       6 -83.4324       7 -83.2940       8 -83.7241       9 -82.9147      10 -82.9493
      11 -82.8102      12 -83.7531      13 -82.9173      14 -82.9586      15 -83.8714
      16 -83.0423      17 -83.1360      18 -83.5549      19 -83.1739      20 -83.9582
      21 -83.7390      22 -83.0223      23 -83.5907      24 -83.3919      25 -83.5128
      26 -84.1866      27 -83.1519      28 -83.4282      29 -84.2951      30 -83.6408
      31 -83.1860      32 -83.5147      33 -83.1501      34 -83.7573      35 -83.6933
      36 -83.8701      37 -83.1264      38 -84.2273      39 -83.9670      40 -83.6217
      41 -82.9218      42 -83.5047      43 -83.3707      44 -83.6943      45 -82.8999
      46 -82.8829      47 -82.8190      48 -83.7646      49 -82.9721      50 -83.0214
      51 -83.5813      52 -83.0738      53 -83.2106      54 -83.1773      55 -83.1900
      56 -83.8587      57 -83.8190      58 -84.2311      59 -83.5472      60 -83.2968
      61 -83.7966      62 -83.7280      63 -83.0894      64 -83.8176      65 -84.1451
      66 -83.5963      67 -83.5754      68 -83.6031      69 -83.0706      70 -83.6806
      71 -83.4712      72 -83.2083      73 -83.1574      74 -62.7962      75 -63.0570
      76 -63.2315      77 -63.1544      78 -63.7857      79 -63.3126      80 -63.3720
      81 -63.0496      82 -63.1816      83 -63.2714      84 -63.4957      85 -63.3902
      86 -92.9314      87 -92.9011      88 -98.6657      89 -98.6620      90 -45.0354
      91 -44.9909      92 -75.3042      93 -75.2144
```

Au93, 6.2 Å away, lies 2.9 V from the far atoms' median, and its moment has gone from −0.70 to 0.00 μB, so it holds a carrier. So the alignment leaves out F33, F43, F50, F54, F55, F66 and Au93. Au92, 6.2 Å away, lies 2.8 V from the far atoms' median, and its moment has gone from −0.70 to 0.00 μB, so it holds a carrier. So the alignment leaves out F7, F14, F19, F30 and Au92.

The point-charge model gives +0.245 eV for the images. Beyond 5.19 Å the 37 remaining far atoms' potentials differ from the model's by −0.177 V, with a scatter of 0.227 V. So E_corr = 0.245 − (−1)(−0.177) = +0.068 eV.

E_defect − E_perfect = −903.4808 − (−899.5265) = −3.954 eV.

With the second sampling of k the same atoms gave this.

```
   1 F= -.90344907E+03 E0= -.90344907E+03  d E =-.128875E-43  mag=     8.0000
```

There the difference is −903.4491 − (−899.4928) = −3.956 eV. The error bar is √(0.002² + 0.227² + 0.006²), which is rounded to 0.23 eV.

Against the pure elements, with E_F = 0, E_f = −3.954 + (0.068) − (−3.410) + (−1)(−1.231) = 0.75 ± 0.23 eV. It becomes 0.75 − (−1.81) = 2.56 eV when fixed by the rival phases.

##### Charge −1, another start, started in void 1, away from the host's anions

VASP printed this energy after each step of the relaxation, in eV, and then these last iterations.

```
   1 F= -.89981686E+03 E0= -.89981403E+03  d E =-.566185E-02  mag=     6.0000
   1 F= -.90017707E+03 E0= -.90017354E+03  d E =-.900177E+03  mag=     6.0000
   2 F= -.90036772E+03 E0= -.90036449E+03  d E =-.900368E+03  mag=     6.0000
   3 F= -.90017702E+03 E0= -.90017376E+03  d E =-.900177E+03  mag=     6.0000
   4 F= -.90038992E+03 E0= -.90038672E+03  d E =-.900390E+03  mag=     6.0000
   5 F= -.89992196E+03 E0= -.89991887E+03  d E =-.899922E+03  mag=     6.0000
   6 F= -.90043514E+03 E0= -.90043193E+03  d E =-.900435E+03  mag=     6.0000
   7 F= -.90037713E+03 E0= -.90037410E+03  d E =-.900377E+03  mag=     6.0000
   8 F= -.90043851E+03 E0= -.90043534E+03  d E =-.900439E+03  mag=     6.0000
   9 F= -.90044752E+03 E0= -.90044445E+03  d E =-.900448E+03  mag=     6.0000
  10 F= -.90023181E+03 E0= -.90022890E+03  d E =-.900232E+03  mag=     6.0000
  11 F= -.90043718E+03 E0= -.90043427E+03  d E =-.900437E+03  mag=     6.0000
  12 F= -.90042983E+03 E0= -.90042694E+03  d E =-.900430E+03  mag=     6.0000
  13 F= -.90048933E+03 E0= -.90048640E+03  d E =-.900489E+03  mag=     6.0000
  14 F= -.90033129E+03 E0= -.90032835E+03  d E =-.900331E+03  mag=     6.0000
  15 F= -.90048369E+03 E0= -.90048083E+03  d E =-.900484E+03  mag=     6.0000
  16 F= -.90050047E+03 E0= -.90049763E+03  d E =-.900500E+03  mag=     6.0000
  17 F= -.90048021E+03 E0= -.90047748E+03  d E =-.900480E+03  mag=     6.0000
  18 F= -.90052038E+03 E0= -.90051757E+03  d E =-.900520E+03  mag=     6.0000
  19 F= -.90050899E+03 E0= -.90050626E+03  d E =-.900509E+03  mag=     6.0000
  20 F= -.90052693E+03 E0= -.90052418E+03  d E =-.900527E+03  mag=     6.0000
  21 F= -.90052975E+03 E0= -.90052705E+03  d E =-.900530E+03  mag=     6.0000
  22 F= -.89987378E+03 E0= -.89987154E+03  d E =-.899874E+03  mag=     6.0000
  23 F= -.90051469E+03 E0= -.90051224E+03  d E =-.900515E+03  mag=     6.0000
  24 F= -.90039607E+03 E0= -.90039382E+03  d E =-.900396E+03  mag=     6.0000
  25 F= -.90051087E+03 E0= -.90050843E+03  d E =-.900511E+03  mag=     6.0000
  26 F= -.90051531E+03 E0= -.90051289E+03  d E =-.900515E+03  mag=     6.0000
  27 F= -.90051895E+03 E0= -.90051653E+03  d E =-.900519E+03  mag=     6.0000
   1 F= -.90052228E+03 E0= -.90051989E+03  d E =-.478304E-02  mag=     6.0000

       N       E                     dE             d eps       ncg     rms          rms(c)
DAV:   1    -0.900522234483E+03   -0.90052E+03   -0.18913E-03   880   0.303E-01    0.446E-01
DAV:   2    -0.900522116699E+03    0.11778E-03   -0.24589E-03   808   0.852E-02    0.383E-01
DAV:   3    -0.900522282629E+03   -0.16593E-03   -0.33856E-03   808   0.731E-02
   1 F= -.90052228E+03 E0= -.90051989E+03  d E =-.478304E-02  mag=     6.0000

  free  energy   TOTEN  =      -900.52228263 eV
  energy  without entropy=     -900.51749959  energy(sigma->0) =     -900.51989111
```

It started from the perfect crystal's positions, slightly shaken. In 29 steps F fell by 0.71 eV, E0 ended at −900.5199 eV, and the largest force ended at 0.652 eV/Å. The cell's moment is 6.00 μB, against 6.00 without the defect. The relaxation took 361 min of wall time on 16 CPU cores.

Its atoms are H 1, F 2 to 73, Ti 74 to 85, Co 86 to 87, Sb 88 to 89, Yb 90 to 91 and Au 92 to 93. These are the relaxed atoms nearest to the defect, and any others that moved far, with the moments that VASP found in their spheres.

| Atom | From the defect (Å) | Offset x, y, z (Å) | Moved (Å) | Moment (μB) |
|---|---|---|---|---|
| H1 (the defect's) | 0.00 | 0.00 0.00 0.00 |  | −0.38 |
| F52 | 2.59 | 1.45 1.12 −1.83 | 0.10 | −0.01 |
| F17 | 2.71 | −2.61 0.27 0.67 | 0.10 | −0.01 |
| F27 | 2.75 | −0.99 −2.55 0.30 | 0.15 | 0.01 |
| F53 | 2.81 | 2.71 0.27 0.71 | 0.19 | 0.00 |
| F26 | 2.91 | −0.47 2.77 −0.75 | 0.06 | 0.00 |
| F2 | 2.92 | −2.12 −0.98 −1.75 | 0.03 | 0.00 |
| F42 | 2.96 | 0.91 1.02 2.63 | 0.10 | 0.00 |
| F59 | 2.99 | 1.36 −1.55 2.17 | 0.09 | 0.01 |
| F37 | 3.05 | −1.27 −1.11 2.54 | 0.09 | 0.00 |
| F60 | 3.20 | 1.67 −2.72 −0.28 | 0.06 | 0.01 |
| F32 | 3.35 | −1.14 1.29 −2.88 | 0.02 | 0.00 |
| Ti81 | 3.49 | 2.51 −0.11 2.42 | 0.09 | 0.01 |
| Co87 | 3.53 | 0.59 −3.21 1.34 | 0.03 | 2.87 |
| Au93 | 7.11 | −4.90 −2.67 −4.41 | 0.09 | −0.35 |

VASP's levels round the last filled one were these, in eV.

```
 spin component 1
 k-point     1 :       0.2300   -0.2300   -0.2080
  band No.  band energies     occupation
    360      -1.3828      1.00000
    361      -1.2583      1.00000
    362      -1.2501      1.00000
    363      -1.0048      1.00000
    364      -0.9503      1.00000
    365       0.1036      0.90493
    366       0.1407      0.09507
    367       1.7172      0.00000
    368       1.7272      0.00000
    369       1.8531      0.00000
    370       1.8595      0.00000
    371       1.9362      0.00000
 spin component 2
 k-point     1 :       0.2300   -0.2300   -0.2080
  band No.  band energies     occupation
    354      -1.4077      1.00000
    355      -1.2061      1.00000
    356      -1.1420      1.00000
    357      -0.7256      1.00000
    358      -0.6902      1.00000
    359      -0.5219      1.00000
    360       1.5574      0.00000
    361       1.6257      0.00000
    362       1.7266      0.00000
    363       1.7329      0.00000
    364       1.8491      0.00000
    365       1.8593      0.00000
```

The mean potential at the atoms differs from the perfect cell's so that −0.068 eV is added to each, and the perfect cell's highest filled level, −1.241 eV, is taken away. The shares are from VASP's projections on the atoms.

| Spin | Band | Level (eV) | Filling | Atoms spanned | Largest shares |
|---|---|---|---|---|---|
| up | 363 | 0.17 | 1.00 | 2.6 | Au93 45%, Au92 42% |
| up | 364 | 0.22 | 1.00 | 2.7 | Au92 44%, Au93 42% |
| up | 365 | 1.28 | 0.90 | 3.3 | Au93 43%, Au92 33%, F50 3% |
| up | 366 | 1.31 | 0.10 | 3.3 | Au92 43%, Au93 33%, F14 3% |
| down | 357 | 0.45 | 1.00 | 3.3 | Au93 50%, Au92 22%, F50 5% |
| down | 358 | 0.48 | 1.00 | 3.3 | Au92 50%, Au93 22%, F14 5% |
| down | 359 | 0.65 | 1.00 | 1.5 | H1 82%, F52 3% |
| down | 360 | 2.73 | 0.00 | 1.2 | Yb90 93%, Ti79 4% |

The orbital that holds the electron, or part of it, spans 3.3 atoms and lies near the conduction band's edge, so the electron has gone to the band. Another start for this charge left no carrier in a band, and that one counts as the defect's own state. Its cell's energy is 2.96 eV lower than this.

##### Its transition levels

Its lowest states cross where E_F = (0.75 − (−2.02))/2 = 1.39 eV, from +1 to −1. This leaves out charge 0, for which no run reached a usable energy, and which could add a level or replace one.

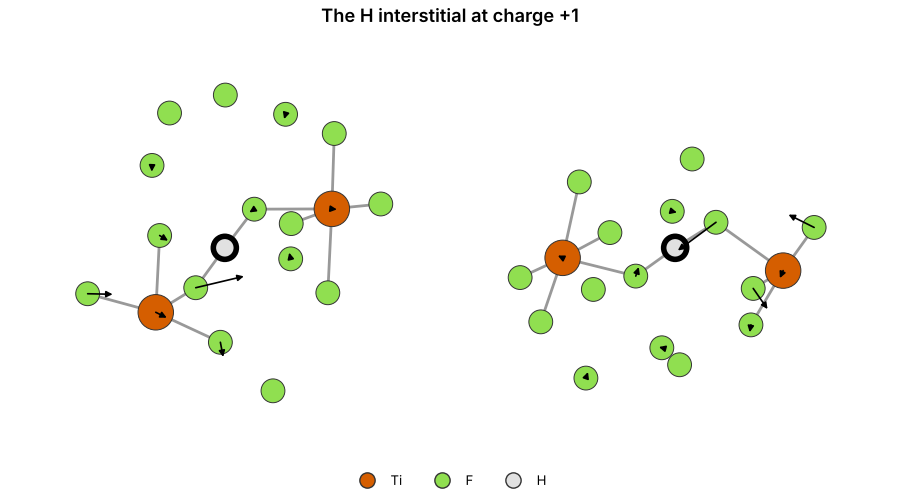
The relaxed atoms within 3.9 Å of the H interstitial at charge +1, in two views. The defect's own atom has a thick black ring. An arrow starts at an atom's new place and shows the move that brought it there, at true scale, where that is over 0.1 Å.

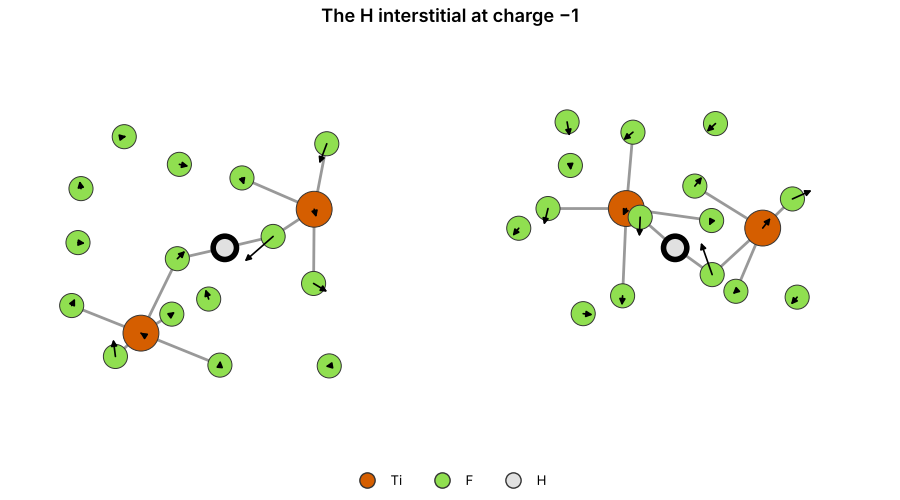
The relaxed atoms within 3.9 Å of the H interstitial at charge −1, in two views. The defect's own atom has a thick black ring. An arrow starts at an atom's new place and shows the move that brought it there, at true scale, where that is over 0.1 Å.

### All the dopants' energies

| Dopant | Charge | fixed by the rival phases (eV) | Error bar (eV) |
|---|---|---|---|
| Ga-on-Ti substitute | +1 | 0.55 | 0.22 |
| Ga-on-Ti substitute | 0 | 1.00 | 0.03 |
| Ga-on-Ti substitute | −1 | 1.78 | 0.08 |
| Zn-on-Sb substitute | +1 | 5.01 | 0.22 |
| Zn-on-Sb substitute | 0 | 5.40 | 0.01 |
| Zn-on-Sb substitute | −1 | 7.06 | 0.07 |
| Nb-on-Ti substitute | +1 | −0.29 | 0.08 |
| Zr-on-Sb substitute | +1 | 2.31 | 1.00 |
| Zr-on-Sb substitute | 0 | 2.81 | 0.01 |
| Zr-on-Sb substitute | −1 | 3.54 | 0.05 |
| O-on-F substitute | +1 | 0.69 | 0.18 |
| O-on-F substitute | 0 | 1.03 | 0.02 |
| O-on-F substitute | −1 | 2.44 | 0.08 |
| Ge-on-Co substitute | +1 | 0.72 | 0.34 |
| Ge-on-Co substitute | 0 | 3.04 | 0.03 |
| H interstitial | +1 | −0.21 | 0.11 |
| H interstitial | −1 | 2.56 | 0.23 |

These are for a Fermi level at the valence band's top. A value that stays negative at the crystal's own Fermi level means that the dopant would alloy with it, or form a compound that wasn't counted.

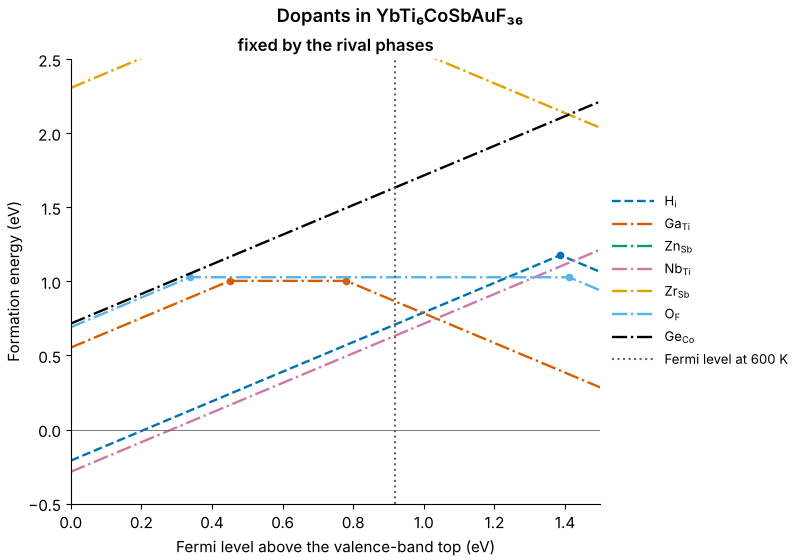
Each dopant's formation energy against the Fermi level, in the lowest of the charge states that gave an energy, at the chemical potentials that the rival phases calculated here fix. A line's slope is the charge, and a dot is a transition level. Each dopant is as rich as its element and the binaries that were calculated allow, and its subscript is the site that it takes, or i between the sites. The dotted line is the Fermi level at which the undoped crystal is neutral at 600 K. Lines above 2.5 eV or below −0.5 eV are cut off.

| Dopant | Transition levels (eV above the valence band's top) |
|---|---|
| Ga-on-Ti substitute | (+1/0) at 0.45 ± 0.22; (0/−1) at 0.78 ± 0.08; at +1 a hole is mainly on a host Au |
| Zn-on-Sb substitute | (+1/0) at 0.39 ± 0.22 |
| Nb-on-Ti substitute | +1 throughout, of the charges tried |
| Zr-on-Sb substitute | (+1/0) at 0.51 ± 0.99; (0/−1) at 0.72 ± 0.05 |
| O-on-F substitute | (+1/0) at 0.34 ± 0.18; (0/−1) at 1.41 ± 0.08; at +1 a hole is mainly on a host Au |
| Ge-on-Co substitute | +1 throughout, of the charges tried (no energy for charge −1); at +1 an electron is mainly on a host Au |
| H interstitial | (+1/−1) at 1.39 ± 0.13 (no energy for charge 0); at −1 an electron is mainly on a host Au |

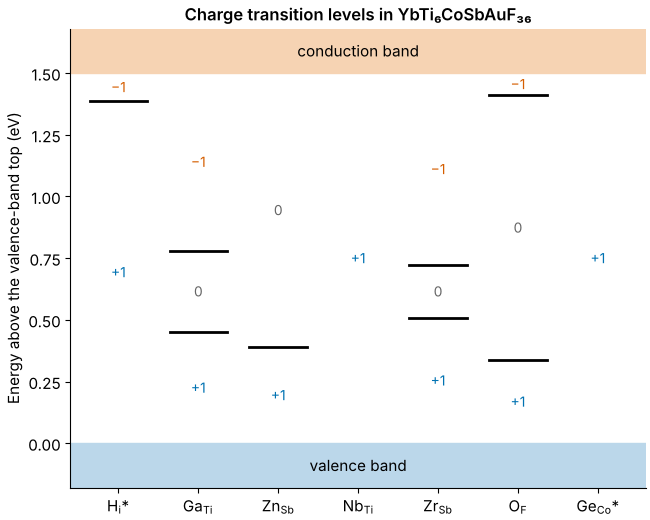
Each dopant's transition levels in the gap, as black bars, with the charge that it takes for a Fermi level between them. Only some charges were tried, so a level can be missing, most of all for a dear defect. One without a bar keeps one of those charges across the gap, and a range too narrow for a label has none. A star marks one for which some charge gave no energy, so that its levels may be incomplete or misplaced.

### What doping would give

For each dopant the neutrality of the crystal was solved again, with 1.0×10¹⁸ of its atoms per cm³ put in whether or not they would dissolve. The native defects reach equilibrium with them at 600 K, and all are then frozen and cooled to 300 K. Where native defects are cheap they take up a dopant's charge, and the carriers stay near the undoped crystal's, which has 2.6×10⁷ holes and 1.3×10⁸ electrons per cm³ when fixed by the rival phases.

| Dopant | Condition | Fermi level at 600 K (eV) | Commonest native defect (cm⁻³) | Fermi level at 300 K (eV) | Free holes (cm⁻³) | Free electrons (cm⁻³) | Self-trapped carriers (cm⁻³) | The sought free carrier, middle 68% of 150 draws from the error bars |
|---|---|---|---|---|---|---|---|---|
| Ga-on-Ti substitute | fixed by the rival phases | 0.91 | Yb-on-Au antisite, 2.3×10¹⁸ | 0.84 | 3.1×10⁷ | 1.1×10⁸ | not calculated | holes, 7.2×10⁵ to 4.1×10⁸ |
| Zn-on-Sb substitute | fixed by the rival phases | 0.92 | Yb-on-Au antisite, 1.8×10¹⁸ | 0.85 | 2.6×10⁷ | 1.3×10⁸ | not calculated | electrons, 1.6×10⁶ to 5.0×10⁹ |
| Nb-on-Ti substitute | fixed by the rival phases | 0.93 | Au-on-Yb antisite, 2.3×10¹⁸ | 0.85 | 2.0×10⁷ | 1.7×10⁸ | not calculated | electrons, 3.0×10⁶ to 8.7×10⁹ |
| Zr-on-Sb substitute | fixed by the rival phases | 0.91 | Yb-on-Au antisite, 2.3×10¹⁸ | 0.84 | 3.9×10⁷ | 8.6×10⁷ | not calculated | holes, 3.5×10⁵ to 8.8×10⁸ |
| O-on-F substitute | fixed by the rival phases | 0.92 | Yb-on-Au antisite, 1.8×10¹⁸ | 0.85 | 2.6×10⁷ | 1.3×10⁸ | not calculated | holes, 6.6×10⁵ to 2.1×10⁹ |
| Ge-on-Co substitute | fixed by the rival phases | 0.93 | Au-on-Yb antisite, 2.3×10¹⁸ | 0.85 | 2.0×10⁷ | 1.7×10⁸ | not calculated | electrons, 3.6×10⁶ to 2.5×10¹⁰ |
| H interstitial | fixed by the rival phases | 0.93 | Au-on-Yb antisite, 2.3×10¹⁸ | 0.85 | 2.0×10⁷ | 1.7×10⁸ | not calculated | electrons, 3.6×10⁶ to 2.5×10¹⁰ |

### Limits

Each dopant was tried on one site, from one start for each charge, and all of hydrogen's charges started from its neutral structure, and −1 was also started in the void furthest from the anions, where it may have bonded to a cation. One that would rather sit elsewhere, or pair with a native defect, could compensate itself, and that wasn't tested. The error bars leave out the cell's size and the functional. The levels and the carriers lack the H interstitial at 0 and Ge-on-Co substitute at −1, for which no run reached a usable energy. A missing state could change that dopant's free carriers either way.

### A later check

A carrier on only one or two ions was counted as bound, but in this small supercell a narrow band's own orbital looks the same; so these cells don't establish the levels of the Ge-on-Co substitute that involve such a carrier, though another start may well trap it.
